# Simulated properties of Zr2Si3Se9O, polymorph S4

The nominal charges in Zr2Si3Se9O are Zr +4, Si +4, Se -2 and O -2. A structure search gave the polymorphs and their orderings their names. “The learned potential” is the interatomic potential of that search. Our DFT code, like VASP, is a plane-wave DFT code. These logs supplement a report on the compound, whose other calculations supply the inputs that aren't derived here.

S4, an ordered state, as relaxed in r²SCAN+rVV10 with no U, in fractional coordinates:
Cm; a 29.581, b 3.582, c 15.275, α 90.0, β 102.1, γ 90.0
Zr 2a 0.599 0.000 0.260
Zr 2a 0.568 0.500 0.009
Zr 2a 0.845 0.000 0.638
Zr 2a 0.802 0.500 0.386
Si 2a 0.890 0.500 0.889
Si 2a 0.529 0.500 0.437
Si 2a 0.597 0.000 0.838
Si 2a 0.636 0.500 0.513
Si 2a 0.782 0.500 0.828
Si 2a 0.819 0.000 0.205
Se 2a 0.903 0.500 0.747
Se 2a 0.987 0.500 0.471
Se 2a 0.530 0.500 0.289
Se 2a 0.826 0.500 0.114
Se 2a 0.531 0.000 0.101
Se 2a 0.526 0.000 0.874
Se 2a 0.635 0.500 0.166
Se 2a 0.638 0.000 0.980
Se 2a 0.925 0.000 0.971
Se 2a 0.654 0.500 0.375
Se 2a 0.742 0.000 0.868
Se 2a 0.779 0.500 0.679
Se 2a 0.609 0.500 0.751
Se 2a 0.753 0.000 0.259
Se 2a 0.868 0.000 0.341
Se 2a 0.772 0.000 0.488
Se 2a 0.875 0.500 0.536
Se 2a 0.669 0.000 0.596
O 2a 0.835 0.500 0.887
O 2a 0.580 0.500 0.501
Zr has 7 Se at 2.65–2.84 Å; Si has 4 Se/O at 1.62–2.31 Å.
By those neighbours, the Zr polyhedra share edges and faces with one another and form chains; the Si polyhedra share corners with one another and form chains. All the bonds between cations and anions together form chains.

A calculation below may use another cell or other axes, or relax the structure again.

## Charges and bonding of Zr2Si3Se9O in polymorph S4

It is one ordered structure, in space group Cm.

Bader's analysis divides space at the surfaces across which the electron density has no gradient, so that each nucleus has a basin. The basins were found in the density of all electrons, rebuilt from the projector-augmented waves, with the weights of Yu and Trinkle in critic2. The smooth valence density was then added up in them, since a grid can't resolve the cusps at the nuclei.

The cell has 30 atoms, and these vectors in Å, which fix the axes x, y and z and all fractional coordinates: a₁ = (3.5825, -0.0016, 0.0009); a₂ = (-1.7883, 14.7912, 0.0222); a₃ = (-0.0037, -3.2239, 14.9313). The density is that of r²SCAN+rVV10 in VASP at 600 eV, on a 5×2×1 mesh of k-points, and is tabulated on a grid of 54×216×240 points.

```
       N       E                     dE             d eps       ncg     rms          rms(c)
DAV:   1    -0.449928483011E+03   -0.44993E+03   -0.88082E+00  1912   0.114E+01    0.470E+00
DAV:   2    -0.449636799531E+03    0.29168E+00   -0.64369E-01  1944   0.388E+00    0.288E+00
DAV:   3    -0.449640268212E+03   -0.34687E-02   -0.36024E-01  2064   0.183E+00    0.116E+00
DAV:   4    -0.449639346401E+03    0.92181E-03   -0.44262E-02  2264   0.107E+00    0.305E-01
DAV:   5    -0.449639156833E+03    0.18957E-03   -0.95933E-03  1952   0.326E-01    0.112E-01
DAV:   6    -0.449638971261E+03    0.18557E-03   -0.15245E-03  2200   0.176E-01    0.475E-02
DAV:   7    -0.449638986027E+03   -0.14766E-04   -0.40788E-04  2224   0.791E-02    0.247E-02
DAV:   8    -0.449638985294E+03    0.73285E-06   -0.60980E-05  1656   0.483E-02
   1 F= -.44963899E+03 E0= -.44963899E+03  d E =-.242020E-18
```

This is critic2's table, with the atoms in order of atomic number. Volumes are in bohr³, each of 0.14818 Å³. The last column has the valence electrons in each basin, and the columns cp, ncp and mult, which label the sites, aren't used. Nor are Pop and Lap, the sums of the whole density and its Laplacian, which the cusps spoil.

```
* Integrated atomic properties
# Integrable properties 1 to 4
# Id   cp   ncp   Name  Z   mult     Volume            Pop             Lap          electrons
  1    1    1      O    8   --   1.17018498E+02  9.65103287E+00  3.75436361E-01  7.64668523E+00
  2    2    2      O    8   --   1.21171833E+02  9.69095237E+00 -9.15218846E-02  7.64611648E+00
  3    3    3      Si   14  --   4.94443366E+01  1.14347664E+01  4.45498581E-01  1.58449329E+00
  4    4    4      Si   14  --   4.99404999E+01  1.22971094E+01  1.33714784E+00  1.57193269E+00
  5    5    5      Si   14  --   6.41790623E+01  1.18914753E+01 -1.30415379E-01  1.96733031E+00
  6    6    6      Si   14  --   4.87078640E+01  1.17847682E+01 -1.30500781E-01  1.56840582E+00
  7    7    7      Si   14  --   4.96104016E+01  1.14371210E+01  9.90517657E-01  1.57128116E+00
  8    8    8      Si   14  --   6.65323614E+01  1.18044294E+01  1.27577947E-01  1.97010358E+00
  9    9    9      Se   34  --   2.47232917E+02  3.35235634E+01 -1.80259669E+00  7.05179675E+00
  10   10   10     Se   34  --   3.09849281E+02  5.37358103E+01 -1.79862570E+00  7.05702873E+00
  11   11   11     Se   34  --   2.56468734E+02  3.35742262E+01 -1.18401119E+00  7.07565302E+00
  12   12   12     Se   34  --   3.15281922E+02  3.35839338E+01 -4.33169446E-02  7.01437125E+00
  13   13   13     Se   34  --   2.14752374E+02  3.40990402E+01 -9.57559507E-01  6.94885132E+00
  14   14   14     Se   34  --   2.44674424E+02  4.21757375E+01  9.99739544E-02  7.01965877E+00
  15   15   15     Se   34  --   2.02995915E+02  3.65744639E+01  7.84766301E-01  6.91954368E+00
  16   16   16     Se   34  --   2.41639387E+02  3.60254207E+01 -5.43491755E-01  7.01130657E+00
  17   17   17     Se   34  --   2.70083915E+02  3.37911858E+01  6.73620237E-02  7.05009043E+00
  18   18   18     Se   34  --   2.11811753E+02  4.35180242E+01  2.11249545E-01  7.06603555E+00
  19   19   19     Se   34  --   2.77508571E+02  3.38633561E+01  7.21484234E-01  7.05778785E+00
  20   20   20     Se   34  --   2.03697124E+02  3.55831451E+01 -7.27198939E-01  7.08346788E+00
  21   21   21     Se   34  --   2.83462494E+02  3.38675067E+01 -1.30802442E+00  7.01980653E+00
  22   22   22     Se   34  --   2.34638514E+02  3.48148024E+01  5.58947086E-02  7.00921890E+00
  23   23   23     Se   34  --   2.42539276E+02  3.38164673E+01 -5.08829323E-01  7.00818662E+00
  24   24   24     Se   34  --   1.96369081E+02  3.64461599E+01 -5.95420111E-01  6.94227036E+00
  25   25   25     Se   34  --   2.18158181E+02  3.38424993E+01  2.98760853E+00  6.92760839E+00
  26   26   26     Se   34  --   2.30575917E+02  3.37760921E+01  1.13412822E+00  7.04420915E+00
  27   27   27     Zr   40  --   9.33821122E+01  3.70306291E+01  7.53426020E-02  1.00359281E+01
  28   28   28     Zr   40  --   9.22922220E+01  3.87750519E+01  2.48685130E-01  1.00459517E+01
  29   29   29     Zr   40  --   9.38074898E+01  3.67427383E+01  4.19217151E-02  1.00373465E+01
  30   30   30     Zr   40  --   9.29098601E+01  3.74613055E+01  1.16917275E-01  1.00475327E+01
------------------------------------------------------------------------------------------------
  Sum                            5.34073632E+03  8.96612814E+02  1.63494912E-11  1.91999999E+02
```

critic2 took 10.6 s, reading the grids included, with 16 threads (AMD EPYC).

The basins hold 192.000 of the cell's 192 valence electrons, and fill 791.41 of its 791.42 Å³. An atom's charge is the valence count that the calculation gives it, less the electrons N in its basin. Its radius is that of a sphere of the basin's volume.

| Site | Atoms | Fractional position | Valence | N | Charge (e) | Volume (Å³) | Radius (Å) |
| --- | --- | --- | --- | --- | --- | --- | --- |
| Zr1 | 1 | 0.610 0.209 0.260 | 12 | 10.036 | +1.964 | 13.84 | 1.49 |
| Zr2 | 1 | 0.079 0.148 0.009 | 12 | 10.046 | +1.954 | 13.68 | 1.48 |
| Zr3 | 1 | 0.856 0.701 0.638 | 12 | 10.037 | +1.963 | 13.90 | 1.49 |
| Zr4 | 1 | 0.314 0.617 0.386 | 12 | 10.047 | +1.953 | 13.77 | 1.49 |
| Si1 | 1 | 0.402 0.792 0.889 | 4 | 1.585 | +2.415 | 7.33 | 1.20 |
| Si2 | 1 | 0.040 0.069 0.437 | 4 | 1.572 | +2.428 | 7.40 | 1.21 |
| Si3 | 1 | 0.609 0.206 0.838 | 4 | 1.967 | +2.033 | 9.51 | 1.31 |
| Si4 | 1 | 0.148 0.284 0.513 | 4 | 1.568 | +2.432 | 7.22 | 1.20 |
| Si5 | 1 | 0.294 0.576 0.829 | 4 | 1.571 | +2.429 | 7.35 | 1.21 |
| Si6 | 1 | 0.831 0.651 0.205 | 4 | 1.970 | +2.030 | 9.86 | 1.33 |
| Se1 | 1 | 0.415 0.818 0.747 | 6 | 7.052 | -1.052 | 36.64 | 2.06 |
| Se2 | 1 | 0.499 0.986 0.471 | 6 | 7.057 | -1.057 | 45.91 | 2.22 |
| Se3 | 1 | 0.042 0.072 0.289 | 6 | 7.076 | -1.076 | 38.00 | 2.09 |
| Se4 | 1 | 0.338 0.665 0.114 | 6 | 7.014 | -1.014 | 46.72 | 2.23 |
| Se5 | 1 | 0.543 0.074 0.101 | 6 | 6.949 | -0.949 | 31.82 | 1.97 |
| Se6 | 1 | 0.538 0.064 0.874 | 6 | 7.020 | -1.020 | 36.26 | 2.05 |
| Se7 | 1 | 0.147 0.281 0.166 | 6 | 6.920 | -0.920 | 30.08 | 1.93 |
| Se8 | 1 | 0.650 0.288 0.980 | 6 | 7.011 | -1.011 | 35.81 | 2.04 |
| Se9 | 1 | 0.937 0.862 0.971 | 6 | 7.050 | -1.050 | 40.02 | 2.12 |
| Se10 | 1 | 0.166 0.320 0.375 | 6 | 7.066 | -1.066 | 31.39 | 1.96 |
| Se11 | 1 | 0.754 0.496 0.868 | 6 | 7.058 | -1.058 | 41.12 | 2.14 |
| Se12 | 1 | 0.290 0.570 0.679 | 6 | 7.083 | -1.083 | 30.18 | 1.93 |
| Se13 | 1 | 0.121 0.231 0.751 | 6 | 7.020 | -1.020 | 42.00 | 2.16 |
| Se14 | 1 | 0.765 0.518 0.259 | 6 | 7.009 | -1.009 | 34.77 | 2.02 |
| Se15 | 1 | 0.881 0.749 0.341 | 6 | 7.008 | -1.008 | 35.94 | 2.05 |
| Se16 | 1 | 0.783 0.556 0.488 | 6 | 6.942 | -0.942 | 29.10 | 1.91 |
| Se17 | 1 | 0.387 0.762 0.536 | 6 | 6.928 | -0.928 | 32.33 | 1.98 |
| Se18 | 1 | 0.681 0.349 0.596 | 6 | 7.044 | -1.044 | 34.17 | 2.01 |
| O1 | 1 | 0.347 0.682 0.887 | 6 | 7.647 | -1.647 | 17.34 | 1.61 |
| O2 | 1 | 0.092 0.172 0.501 | 6 | 7.646 | -1.646 | 17.96 | 1.62 |

For an error bar the charges were found again in r²SCAN with lighter settings: 500 eV, a 4×1×1 mesh, a grid of 48×180×180 points and no rVV10.

```
* Integrated atomic properties
# Integrable properties 1 to 4
# Id   cp   ncp   Name  Z   mult     Volume            Pop             Lap          electrons
  1    1    1      O    8   --   1.16815524E+02  9.61664326E+00  5.15513308E-01  7.64161622E+00
  2    2    2      O    8   --   1.20821087E+02  9.65641543E+00  1.05582915E+00  7.64012719E+00
  3    3    3      Si   14  --   4.96477144E+01  1.14136542E+01 -7.67687112E-01  1.59121041E+00
  4    4    4      Si   14  --   5.03171481E+01  1.12002675E+01 -1.44406565E+01  1.57648216E+00
  5    5    5      Si   14  --   6.39537936E+01  1.25286158E+01  1.22083350E-01  1.96515991E+00
  6    6    6      Si   14  --   4.87024040E+01  1.21768476E+01 -1.28406317E+00  1.57213876E+00
  7    7    7      Si   14  --   4.98234789E+01  1.18250204E+01 -4.01546749E-01  1.57575702E+00
  8    8    8      Si   14  --   6.59347161E+01  1.36522551E+01 -5.10201820E-01  1.96697544E+00
  9    9    9      Se   34  --   2.45956544E+02  3.34905804E+01  3.08740216E-01  7.04170136E+00
  10   10   10     Se   34  --   3.11575444E+02  3.37097157E+01  4.33277639E-01  7.06305970E+00
  11   11   11     Se   34  --   2.55370344E+02  8.74592544E+01  3.25162793E+01  7.06957422E+00
  12   12   12     Se   34  --   3.14050320E+02  3.33810958E+01 -2.63652504E-01  7.02007216E+00
  13   13   13     Se   34  --   2.14110623E+02  3.39165293E+01 -3.81007841E+00  6.94662116E+00
  14   14   14     Se   34  --   2.45701528E+02  3.33856916E+01 -1.91294166E-01  7.01719931E+00
  15   15   15     Se   34  --   2.02475356E+02  3.43614529E+01  1.38500022E+00  6.91571347E+00
  16   16   16     Se   34  --   2.41245783E+02  3.34966970E+01 -2.77862776E-01  7.00797525E+00
  17   17   17     Se   34  --   2.71307171E+02  3.42538470E+01  7.05161782E-01  7.05178675E+00
  18   18   18     Se   34  --   2.10899189E+02  3.34792950E+01 -1.25450595E+00  7.05630944E+00
  19   19   19     Se   34  --   2.78509642E+02  3.40139736E+01  3.82518337E-01  7.06215375E+00
  20   20   20     Se   34  --   2.03100657E+02  3.36199438E+01  1.52907646E-01  7.07913149E+00
  21   21   21     Se   34  --   2.82502712E+02  3.35854511E+01  5.70457320E-02  7.02526419E+00
  22   22   22     Se   34  --   2.35361399E+02  3.34246322E+01 -5.12082606E+00  7.00562530E+00
  23   23   23     Se   34  --   2.42895673E+02  3.35032828E+01 -7.81782622E+00  7.00624954E+00
  24   24   24     Se   34  --   1.96015458E+02  3.39390907E+01  1.66313381E-01  6.93951415E+00
  25   25   25     Se   34  --   2.17161035E+02  3.33127562E+01 -6.81592125E-02  6.92346760E+00
  26   26   26     Se   34  --   2.31150786E+02  3.38139547E+01  2.00162372E-01  7.04839683E+00
  27   27   27     Zr   40  --   9.43604997E+01  3.65776164E+01 -1.81362413E+00  1.00436257E+01
  28   28   28     Zr   40  --   9.27813492E+01  3.62390926E+01  2.47562513E-02  1.00501385E+01
  29   29   29     Zr   40  --   9.47902819E+01  3.78006450E+01  1.40190055E-02  1.00451104E+01
  30   30   30     Zr   40  --   9.33986599E+01  3.65094023E+01 -1.76229255E-02  1.00518418E+01
------------------------------------------------------------------------------------------------
  Sum                            5.34073632E+03  8.99343720E+02  1.14310922E-11  1.91999999E+02
```

critic2 took 4.5 s, reading the grids included, with 16 threads (Intel(R) Xeon(R) Processor).

Then they were found with those settings in the hybrid HSE06.

```
       N       E                     dE             d eps       ncg     rms          rms(c)
DAV:   1    -0.210785875130E+03   -0.21079E+03   -0.82051E+00   864   0.911E+00    0.272E+00
DAV:   2    -0.210864614831E+03   -0.78740E-01   -0.34734E-01  1040   0.204E+00    0.235E+00
DAV:   3    -0.210864747317E+03   -0.13249E-03   -0.32206E-02  1136   0.611E-01    0.187E+00
DAV:   4    -0.210865247297E+03   -0.49998E-03   -0.11411E-02  1008   0.296E-01    0.147E+00
DAV:   5    -0.210867482890E+03   -0.22356E-02   -0.63606E-03  1072   0.219E-01    0.114E+00
DAV:   6    -0.210869981353E+03   -0.24985E-02   -0.24572E-03   864   0.139E-01    0.881E-01
DAV:   7    -0.210871889893E+03   -0.19085E-02   -0.11731E-03   576   0.104E-01    0.682E-01
DAV:   8    -0.210873314570E+03   -0.14247E-02   -0.84017E-04   640   0.103E-01    0.529E-01
DAV:   9    -0.210874395312E+03   -0.10807E-02   -0.63799E-04   576   0.932E-02    0.412E-01
DAV:  10    -0.210875006064E+03   -0.61075E-03   -0.35633E-04   576   0.737E-02    0.320E-01
DAV:  11    -0.210875294441E+03   -0.28838E-03   -0.15060E-04   528   0.560E-02    0.246E-01
DAV:  12    -0.210875503791E+03   -0.20935E-03   -0.96021E-05   528   0.451E-02    0.188E-01
DAV:  13    -0.210875635668E+03   -0.13188E-03   -0.77548E-05   528   0.409E-02    0.144E-01
DAV:  14    -0.210875722517E+03   -0.86850E-04   -0.72843E-05   528   0.353E-02
   1 F= -.21087572E+03 E0= -.21087572E+03  d E =-.351581E-17
```

```
* Integrated atomic properties
# Integrable properties 1 to 4
# Id   cp   ncp   Name  Z   mult     Volume            Pop             Lap          electrons
  1    1    1      O    8   --   1.16692791E+02  9.61754187E+00  4.61337141E-01  7.64269865E+00
  2    2    2      O    8   --   1.20680110E+02  9.65713943E+00  1.03526343E+00  7.64114510E+00
  3    3    3      Si   14  --   4.97902625E+01  1.14269942E+01 -8.51231088E-01  1.60413947E+00
  4    4    4      Si   14  --   5.05065692E+01  1.12153929E+01 -1.31524093E+01  1.59116743E+00
  5    5    5      Si   14  --   6.39098108E+01  1.25405645E+01  1.60028745E-01  1.97683125E+00
  6    6    6      Si   14  --   4.88371078E+01  1.21902054E+01 -1.30673271E+00  1.58506793E+00
  7    7    7      Si   14  --   5.00285087E+01  1.18405388E+01 -4.26431715E-01  1.59084914E+00
  8    8    8      Si   14  --   6.59222854E+01  1.36667004E+01 -5.91366087E-01  1.98109502E+00
  9    9    9      Se   34  --   2.46146393E+02  3.34938053E+01  4.76731869E-01  7.04478792E+00
  10   10   10     Se   34  --   3.11603817E+02  3.37004452E+01  4.32604854E-01  7.05464400E+00
  11   11   11     Se   34  --   2.55600070E+02  8.74606598E+01  3.14903127E+01  7.07133864E+00
  12   12   12     Se   34  --   3.14165739E+02  3.33717394E+01 -3.16090872E-01  7.01220721E+00
  13   13   13     Se   34  --   2.14292324E+02  3.39327527E+01 -3.55539000E+00  6.96246252E+00
  14   14   14     Se   34  --   2.45710155E+02  3.33898820E+01 -2.07572995E-01  7.02144096E+00
  15   15   15     Se   34  --   2.02673618E+02  3.43781702E+01  1.39828205E+00  6.93190825E+00
  16   16   16     Se   34  --   2.41397203E+02  3.34990319E+01 -2.13572653E-01  7.01044829E+00
  17   17   17     Se   34  --   2.71122656E+02  3.42451884E+01  6.52012124E-01  7.04337204E+00
  18   18   18     Se   34  --   2.10915397E+02  3.34818530E+01 -8.65704106E-01  7.05852926E+00
  19   19   19     Se   34  --   2.78400462E+02  3.40044410E+01  3.88318623E-01  7.05323708E+00
  20   20   20     Se   34  --   2.03131444E+02  3.36211846E+01  2.25350273E-01  7.08008336E+00
  21   21   21     Se   34  --   2.82526290E+02  3.35783479E+01  2.62556711E-02  7.01891244E+00
  22   22   22     Se   34  --   2.35305366E+02  3.34289384E+01 -5.27900605E+00  7.01000678E+00
  23   23   23     Se   34  --   2.42924240E+02  3.35055312E+01 -8.41026946E+00  7.00872614E+00
  24   24   24     Se   34  --   1.96249584E+02  3.39556299E+01  1.58343848E-01  6.95554430E+00
  25   25   25     Se   34  --   2.17171779E+02  3.33284515E+01 -8.63239406E-02  6.93864486E+00
  26   26   26     Se   34  --   2.31083101E+02  3.38064512E+01  1.74202470E-01  7.04095634E+00
  27   27   27     Zr   40  --   9.40347354E+01  3.65480780E+01 -1.83896153E+00  1.00139671E+01
  28   28   28     Zr   40  --   9.24290129E+01  3.62081507E+01  2.61158859E-02  1.00193115E+01
  29   29   29     Zr   40  --   9.44416553E+01  3.77714390E+01  3.40003124E-02  1.00155076E+01
  30   30   30     Zr   40  --   9.30438369E+01  3.64787292E+01 -3.80974362E-02  1.00209686E+01
------------------------------------------------------------------------------------------------
  Sum                            5.34073632E+03  8.99343978E+02  1.57352673E-11  1.91999999E+02
```

The error bar is the root of the sum of the squares of the two changes in each element's mean. It covers the settings and the choice between these two functionals, and not the choice of how to divide space.

| Element | First run (e) | Lighter settings (e) | HSE06 (e) | ± |
| --- | --- | --- | --- | --- |
| Zr | +1.958 | +1.952 | +1.983 | 0.031 |
| Si | +2.294 | +2.292 | +2.278 | 0.014 |
| Se | -1.017 | -1.016 | -1.018 | 0.003 |
| O | -1.646 | -1.641 | -1.642 | 0.006 |

Hirshfeld's rule divides space otherwise. It shares the density at each point among the atoms in proportion to their free, neutral densities, and usually gives smaller charges. Here it was applied to the smooth valence density of the first run.

```
* Integrated atomic properties
# Integrable properties 1 to 4
# Id   cp   ncp   Name  Z   mult     Volume            Pop             Lap          electrons
  1    1    1      O    8   --   6.35903564E+01  8.28040274E+00 -2.98620397E+00  6.25533074E+00
  2    2    2      O    8   --   6.57922642E+01  8.32029388E+00 -2.99085988E+00  6.25465546E+00
  3    3    3      Si   14  --   1.43260372E+02  1.35798252E+01  2.78802578E+00  3.71295103E+00
  4    4    4      Si   14  --   1.60227898E+02  1.44547570E+01  2.85320328E+00  3.71240962E+00
  5    5    5      Si   14  --   1.54035262E+02  1.37627376E+01  1.73140825E+00  3.80562753E+00
  6    6    6      Si   14  --   1.38774033E+02  1.39461298E+01  2.82331052E+00  3.71260933E+00
  7    7    7      Si   14  --   1.45229374E+02  1.35974827E+01  2.80207688E+00  3.71438266E+00
  8    8    8      Si   14  --   1.66331314E+02  1.36657931E+01  1.70705593E+00  3.79886045E+00
  9    9    9      Se   34  --   1.98464477E+02  3.25806759E+01 -1.09035898E+00  6.13825040E+00
  10   10   10     Se   34  --   2.49146340E+02  5.27590877E+01 -9.44698836E-01  6.09872546E+00
  11   11   11     Se   34  --   2.05529337E+02  3.26127562E+01 -1.08666367E+00  6.14299316E+00
  12   12   12     Se   34  --   2.49783776E+02  3.26469185E+01 -9.05443565E-01  6.09494631E+00
  13   13   13     Se   34  --   1.78947190E+02  3.33201894E+01 -1.08763312E+00  6.20626222E+00
  14   14   14     Se   34  --   2.03935231E+02  4.12571768E+01 -1.08273929E+00  6.12949220E+00
  15   15   15     Se   34  --   1.69669971E+02  3.58098449E+01 -1.07622331E+00  6.19150213E+00
  16   16   16     Se   34  --   2.03077533E+02  3.51082144E+01 -1.02381959E+00  6.12151143E+00
  17   17   17     Se   34  --   2.22289345E+02  3.28053250E+01 -9.29010697E-01  6.08270352E+00
  18   18   18     Se   34  --   1.66252517E+02  4.25569086E+01 -1.16249281E+00  6.13480942E+00
  19   19   19     Se   34  --   2.29262266E+02  3.28874025E+01 -8.93911290E-01  6.10012048E+00
  20   20   20     Se   34  --   1.61506703E+02  3.46178278E+01 -1.10465779E+00  6.14715980E+00
  21   21   21     Se   34  --   2.25870561E+02  3.29307555E+01 -9.13418462E-01  6.10077251E+00
  22   22   22     Se   34  --   1.94341192E+02  3.38953034E+01 -1.06507886E+00  6.11774139E+00
  23   23   23     Se   34  --   2.04141739E+02  3.29006683E+01 -1.02101476E+00  6.11976908E+00
  24   24   24     Se   34  --   1.61181485E+02  3.56704299E+01 -1.09521097E+00  6.20325417E+00
  25   25   25     Se   34  --   1.76466050E+02  3.30719763E+01 -1.07514719E+00  6.19338056E+00
  26   26   26     Se   34  --   1.90129891E+02  3.27999054E+01 -8.86869712E-01  6.08651464E+00
  27   27   27     Zr   40  --   1.77605821E+02  3.87208267E+01  2.45457274E+00  1.16496216E+01
  28   28   28     Zr   40  --   1.73683845E+02  4.04711707E+01  2.42677644E+00  1.16643584E+01
  29   29   29     Zr   40  --   1.88703028E+02  3.84301921E+01  2.43153539E+00  1.16483060E+01
  30   30   30     Zr   40  --   1.73507149E+02  3.91518362E+01  2.40349155E+00  1.16609775E+01
------------------------------------------------------------------------------------------------
  Sum                            5.34073632E+03  8.96612814E+02  7.05406400E-10  1.91999999E+02
```

critic2 took 19.5 s, reading the grids included, with 16 threads (AMD EPYC).

| Element | Valence | Mean N | Hirshfeld charge (e) | Bader charge (e) |
| --- | --- | --- | --- | --- |
| Zr | 12 | 11.656 | +0.344 | +1.958 |
| Si | 4 | 3.743 | +0.257 | +2.294 |
| Se | 6 | 6.134 | -0.134 | -1.017 |
| O | 6 | 6.255 | -0.255 | -1.646 |

The nominal charges are oxidation states that were assumed with the composition, and not calculated, so they need not be this structure's. Against them the mean Bader charges are Zr +1.96 for +4 (49%), Si +2.29 for +4 (57%), Se -1.02 for -2 (51%) and O -1.65 for -2 (82%).

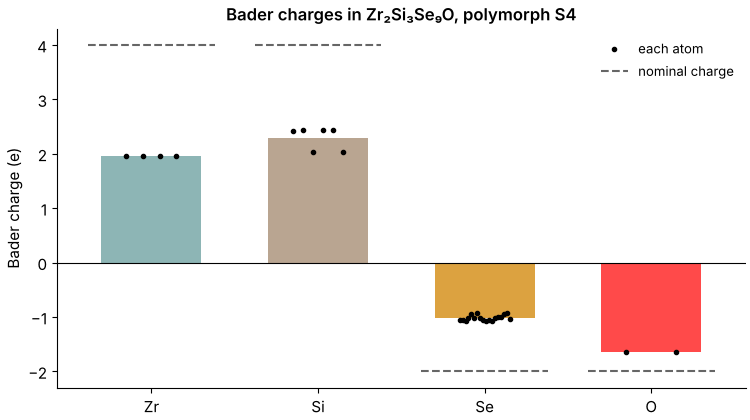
The Bader charge of each atom (dots) and each element's mean (bars), with the assumed nominal charges (dashed).

Neighbours are pairs with no third atom in the sphere that they span, and within 1.2 times either atom's nearest distance, with each distance scaled by the two covalent radii. A contact with under a fifth of the density of the densest one between the same elements is left out, as is one whose line dips twice. Along each pair's straight line the density of all electrons was interpolated, and its least value found. That lies close to the bond critical point of an unbent bond. It is low where closed shells touch, and higher where electrons are shared. Its place divides the distance into two radii.

| Pair | Distance (Å) | In the cell | Least density (e/Å³) | First radius (Å) | Second radius (Å) |
| --- | --- | --- | --- | --- | --- |
| Si4–O2 | 1.623 | 1 | 1.033 | 0.68 | 0.94 |
| Si1–O1 | 1.625 | 1 | 1.028 | 0.68 | 0.94 |
| Si2–O2 | 1.629 | 1 | 1.015 | 0.68 | 0.94 |
| Si5–O1 | 1.630 | 1 | 1.014 | 0.68 | 0.95 |
| Si3–Se8 | 2.261 | 1 | 0.651 | 0.81 | 1.45 |
| Si6–Se15 | 2.265 | 1 | 0.648 | 0.84 | 1.43 |
| Si5–Se12 | 2.266 | 1 | 0.652 | 0.84 | 1.43 |
| Si2–Se3 | 2.269 | 1 | 0.650 | 0.84 | 1.43 |
| Si1–Se1 | 2.276 | 1 | 0.650 | 0.84 | 1.43 |
| Si4–Se10 | 2.276 | 1 | 0.649 | 0.82 | 1.46 |
| Si3–Se6 | 2.278 | 1 | 0.624 | 0.82 | 1.46 |
| Si6–Se14 | 2.282 | 1 | 0.622 | 0.82 | 1.46 |
| Si4–Se18 | 2.292 | 1 | 0.632 | 0.83 | 1.47 |
| Si4–Se18 | 2.293 | 1 | 0.632 | 0.83 | 1.47 |
| Si2–Se2 | 2.294 | 2 | 0.630 | 0.83 | 1.47 |
| Si5–Se11 | 2.297 | 2 | 0.628 | 0.83 | 1.47 |
| Si1–Se9 | 2.301 | 2 | 0.625 | 0.83 | 1.47 |
| Si3–Se13 | 2.306 | 2 | 0.612 | 0.85 | 1.45 |
| Si6–Se4 | 2.310 | 2 | 0.608 | 0.85 | 1.46 |
| Zr4–Se16 | 2.648 | 1 | 0.434 | 1.27 | 1.38 |
| Zr4–Se16 | 2.649 | 1 | 0.433 | 1.25 | 1.40 |
| Zr2–Se5 | 2.653 | 1 | 0.430 | 1.25 | 1.41 |
| Zr2–Se5 | 2.654 | 1 | 0.429 | 1.25 | 1.41 |
| Zr3–Se17 | 2.655 | 1 | 0.429 | 1.27 | 1.38 |
| Zr3–Se17 | 2.657 | 1 | 0.428 | 1.25 | 1.41 |
| Zr1–Se7 | 2.659 | 2 | 0.427 | 1.25 | 1.41 |
| Zr2–Se7 | 2.770 | 1 | 0.343 | 1.30 | 1.47 |
| Zr1–Se10 | 2.788 | 2 | 0.325 | 1.31 | 1.48 |
| Zr4–Se17 | 2.791 | 1 | 0.328 | 1.31 | 1.48 |
| Zr3–Se1 | 2.792 | 2 | 0.323 | 1.31 | 1.48 |
| Zr3–Se16 | 2.796 | 1 | 0.329 | 1.31 | 1.48 |
| Zr1–Se5 | 2.799 | 1 | 0.327 | 1.32 | 1.48 |
| Zr2–Se6 | 2.808 | 2 | 0.327 | 1.32 | 1.49 |
| Zr3–Se12 | 2.809 | 1 | 0.313 | 1.32 | 1.49 |
| Zr3–Se12 | 2.810 | 1 | 0.312 | 1.32 | 1.49 |
| Zr1–Se3 | 2.811 | 1 | 0.313 | 1.32 | 1.49 |
| Zr1–Se3 | 2.812 | 1 | 0.313 | 1.32 | 1.49 |
| Zr4–Se14 | 2.817 | 1 | 0.323 | 1.32 | 1.49 |
| Zr4–Se14 | 2.818 | 1 | 0.322 | 1.32 | 1.49 |
| Zr4–Se15 | 2.842 | 1 | 0.304 | 1.34 | 1.51 |
| Zr2–Se8 | 2.843 | 1 | 0.303 | 1.34 | 1.51 |
| Zr4–Se15 | 2.843 | 1 | 0.304 | 1.34 | 1.51 |
| Zr2–Se8 | 2.844 | 1 | 0.303 | 1.34 | 1.51 |
| Zr1–Zr1 | 3.583 | 1 | 0.120 | 1.79 | 1.79 |
| Zr2–Zr2 | 3.583 | 1 | 0.118 | 1.79 | 1.79 |
| Zr3–Zr3 | 3.583 | 1 | 0.120 | 1.79 | 1.79 |
| Zr4–Zr4 | 3.583 | 1 | 0.119 | 1.79 | 1.79 |

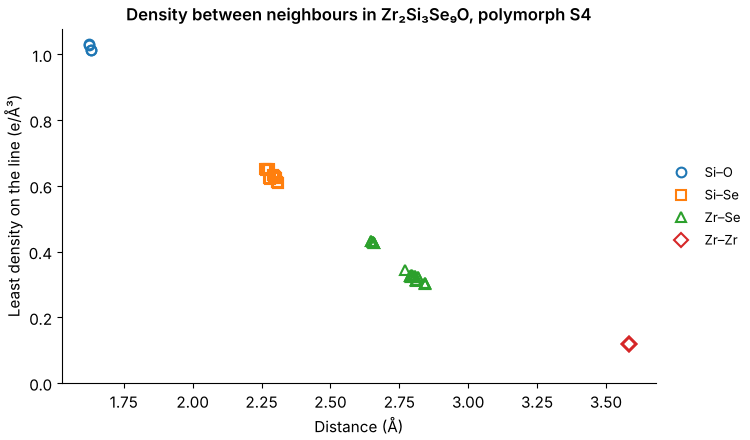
The least electron density on the straight line between each pair of neighbours, against their distance.

This is the density in e/Å³ along the densest contact of each pair of elements, against the share of the way from the first atom to the second.

| Share | Si–O, 1.62 Å | Si–Se, 2.27 Å | Zr–Se, 2.65 Å | Zr–Zr, 3.58 Å |
| --- | --- | --- | --- | --- |
| 0.15 | 35.1 | 12.2 | 11.5 | 4.83 |
| 0.20 | 14.6 | 3.32 | 5.08 | 2.23 |
| 0.25 | 5.74 | 1.17 | 3.01 | 0.865 |
| 0.30 | 2.44 | 0.723 | 1.64 | 0.343 |
| 0.35 | 1.33 | 0.654 | 0.894 | 0.181 |
| 0.40 | 1.04 | 0.659 | 0.557 | 0.134 |
| 0.45 | 1.07 | 0.684 | 0.444 | 0.122 |
| 0.50 | 1.26 | 0.732 | 0.442 | 0.12 |
| 0.55 | 1.56 | 0.811 | 0.507 | 0.122 |
| 0.60 | 2.01 | 0.931 | 0.63 | 0.134 |
| 0.65 | 2.63 | 1.12 | 0.816 | 0.181 |
| 0.70 | 3.5 | 1.55 | 1.09 | 0.343 |
| 0.75 | 4.61 | 3.03 | 1.7 | 0.865 |
| 0.80 | 5.94 | 9.11 | 4.2 | 2.23 |
| 0.85 | 8.16 | 32.8 | 17.2 | 4.83 |

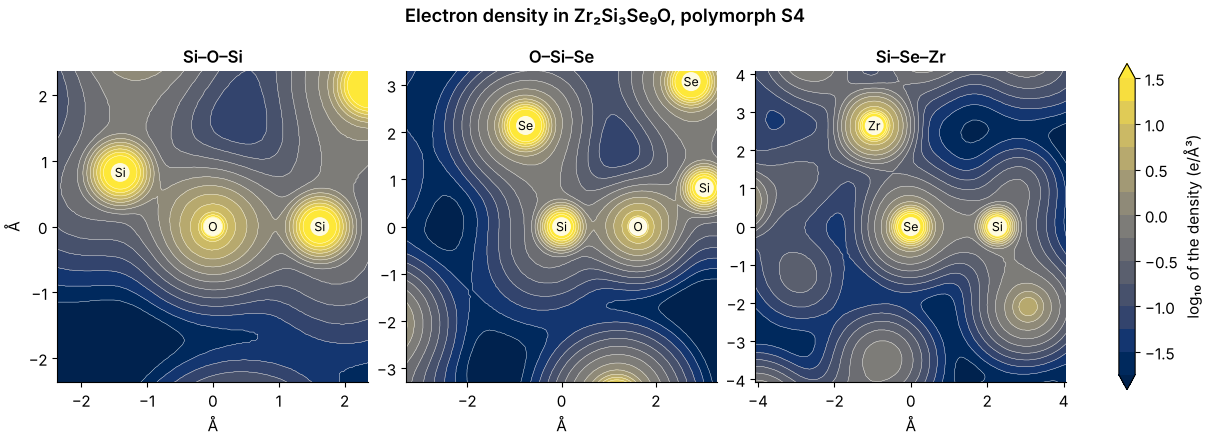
The density of all electrons in planes through Si–O–Si, O–Si–Se and Si–Se–Zr, with contours a quarter of a decade apart. Atoms within 0.35 Å of a plane are labelled.

The electron localisation function, ELF, is near 1 where electrons pair, 0.5 in a uniform gas, and near 0 between closed shells. It was found from the smooth valence orbitals on a grid of 24×90×96 points, so it is only qualitative near a nucleus, and means nothing inside the cores. These are its values along the same lines.

| Share | Si–O | Si–Se | Zr–Se | Zr–Zr |
| --- | --- | --- | --- | --- |
| 0.25 | 0.28 | 0.77 | 0.86 | 0.51 |
| 0.30 | 0.45 | 0.87 | 0.75 | 0.16 |
| 0.35 | 0.62 | 0.90 | 0.51 | 0.07 |
| 0.40 | 0.73 | 0.91 | 0.32 | 0.08 |
| 0.45 | 0.79 | 0.90 | 0.33 | 0.13 |
| 0.50 | 0.83 | 0.89 | 0.52 | 0.16 |
| 0.55 | 0.85 | 0.87 | 0.73 | 0.13 |
| 0.60 | 0.85 | 0.85 | 0.83 | 0.08 |
| 0.65 | 0.84 | 0.82 | 0.86 | 0.07 |
| 0.70 | 0.82 | 0.77 | 0.86 | 0.16 |
| 0.75 | 0.75 | 0.69 | 0.82 | 0.51 |

| Pair | Mean ELF where the density is least |
| --- | --- |
| Si–O | 0.76 |
| Si–Se | 0.90 |
| Zr–Se | 0.36 |
| Zr–Zr | 0.16 |

Only the outer shell of Si counts in this ELF, which raises it beside that element even where a bond is ionic. A high value there doesn't show covalent bonding.

Its maxima above 0.6 that lie over 0.45 Å from every nucleus mark bonding pairs, lone pairs, or the closed outer shell of an anion or a cation. One this close to a heavy atom can lie inside its core. In a void with almost no density the function is unreliable. Those over 0.5 Å beyond the nearest atom's covalent radius aren't listed. This is the highest beside each site.

| Nearest site | ELF | Fractional position | Distance (Å) | Next nearest | Its distance (Å) |
| --- | --- | --- | --- | --- | --- |
| Se2 | 0.94 | 0.458 0.933 0.427 | 0.92 | Si2 | 2.64 |
| Se3 | 0.94 | 0.000 0.011 0.260 | 0.92 | Si2 | 2.66 |
| Se11 | 0.94 | 0.708 0.444 0.833 | 0.84 | Si5 | 2.61 |
| Se9 | 0.94 | 0.958 0.922 0.969 | 0.89 | Si1 | 2.70 |
| Se18 | 0.94 | 0.708 0.411 0.594 | 0.92 | Si4 | 2.70 |
| Se4 | 0.94 | 0.375 0.722 0.104 | 0.89 | Si6 | 2.70 |
| Se13 | 0.94 | 0.083 0.189 0.698 | 0.91 | Si3 | 2.72 |
| Se12 | 0.94 | 0.250 0.511 0.646 | 0.91 | Si5 | 2.75 |
| Se15 | 0.94 | 0.917 0.811 0.344 | 0.91 | Si6 | 2.83 |
| Se1 | 0.94 | 0.458 0.878 0.750 | 0.88 | Si1 | 2.69 |
| Se8 | 0.94 | 0.667 0.344 0.000 | 0.82 | Si3 | 2.87 |
| Se10 | 0.93 | 0.208 0.378 0.375 | 0.85 | Si4 | 2.75 |
| Se14 | 0.93 | 0.750 0.467 0.219 | 0.87 | Si6 | 2.77 |
| Se6 | 0.93 | 0.500 0.011 0.833 | 0.90 | Si3 | 2.87 |
| Si5 | 0.91 | 0.083 0.544 0.844 | 0.90 | Se11 | 1.40 |
| Si4 | 0.91 | 0.958 0.311 0.542 | 0.90 | Se18 | 1.39 |
| Se7 | 0.91 | 0.167 0.344 0.167 | 0.93 | Se14 | 3.18 |
| Si1 | 0.91 | 0.625 0.822 0.917 | 0.92 | Se9 | 1.39 |
| Se5 | 0.91 | 0.500 0.011 0.104 | 0.95 | Se9 | 3.19 |
| Si2 | 0.91 | 0.250 0.044 0.448 | 0.91 | Se2 | 1.41 |
| Se17 | 0.91 | 0.417 0.822 0.542 | 0.87 | Se2 | 2.85 |
| Se16 | 0.91 | 0.750 0.500 0.490 | 0.83 | Se18 | 3.02 |
| Si6 | 0.90 | 0.042 0.656 0.167 | 0.96 | Se4 | 1.35 |
| Si3 | 0.90 | 0.417 0.211 0.802 | 0.90 | Se13 | 1.41 |
| Zr4 | 0.89 | 0.208 0.633 0.365 | 0.61 | Se15 | 2.28 |
| Zr2 | 0.89 | 0.208 0.167 0.990 | 0.62 | Se8 | 2.28 |
| Zr1 | 0.89 | 0.500 0.189 0.281 | 0.60 | Se3 | 2.27 |
| Zr3 | 0.88 | 0.750 0.678 0.656 | 0.60 | Se12 | 2.24 |
| O1 | 0.87 | 0.333 0.678 0.927 | 0.63 | Si5 | 1.89 |
| O2 | 0.87 | 0.083 0.167 0.542 | 0.64 | Si4 | 1.88 |

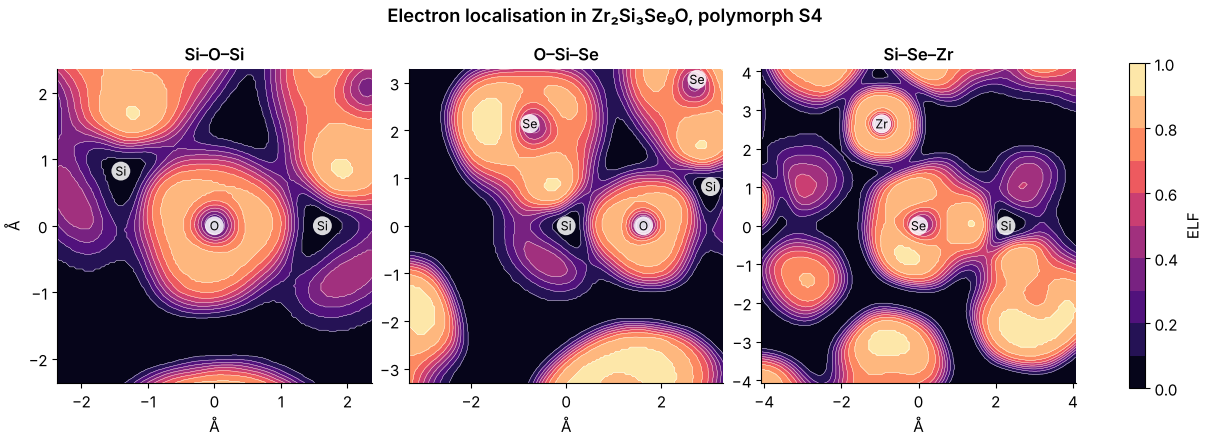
The electron localisation function of the valence electrons in planes through Si–O–Si, O–Si–Se and Si–Se–Zr. Atoms within 0.35 Å of a plane are labelled, and values inside their cores mean nothing. Any specks or ragged edges where the density is low are numerical noise.

VASP averages an electron's electrostatic energy in the smooth density over a small sphere round each nucleus. Between atoms of one element, a lower energy tends to bind the core electrons more tightly. It isn't a core level, which also feels exchange and correlation, and the true shape of the atom's own shells inside its sphere. So calculated core levels can split by more or less. These are VASP's values in eV, with the atoms in order of atomic number.

```
 average (electrostatic) potential at core
       1-122.8231       2-122.7310       3 -90.8584       4 -90.6870       5 -90.4389
       6 -90.7638       7 -90.7908       8 -90.5023       9 -59.5607      10 -59.5036
      11 -59.3298      12 -59.6054      13 -58.8639      14 -59.3852      15 -58.9597
      16 -59.2924      17 -59.7647      18 -59.5635      19 -59.6195      20 -59.4027
      21 -59.5774      22 -59.4114      23 -59.2993      24 -58.8976      25 -58.9903
      26 -59.6434      27-112.0217      28-111.8669      29-112.0556      30-111.8967
```

| Site | Energy at the core (eV) | Below the element's mean (eV) | Madelung potential of the Bader charges (V) | Of the nominal charges (V) |
| --- | --- | --- | --- | --- |
| Zr1 | -112.022 | +0.06 | -13.49 | -27.61 |
| Zr2 | -111.867 | -0.09 | -12.89 | -26.65 |
| Zr3 | -112.056 | +0.10 | -13.47 | -27.58 |
| Zr4 | -111.897 | -0.06 | -12.77 | -26.80 |
| Si1 | -90.858 | +0.18 | -21.72 | -33.46 |
| Si2 | -90.687 | +0.01 | -21.89 | -33.89 |
| Si3 | -90.439 | -0.23 | -15.25 | -29.50 |
| Si4 | -90.764 | +0.09 | -21.90 | -34.17 |
| Si5 | -90.791 | +0.12 | -21.99 | -33.75 |
| Si6 | -90.502 | -0.17 | -15.31 | -29.80 |
| Se1 | -59.561 | +0.19 | +12.17 | +23.01 |
| Se2 | -59.504 | +0.13 | +9.74 | +17.22 |
| Se3 | -59.330 | -0.04 | +11.98 | +22.07 |
| Se4 | -59.605 | +0.23 | +9.95 | +20.66 |
| Se5 | -58.864 | -0.51 | +8.50 | +17.56 |
| Se6 | -59.385 | +0.01 | +11.65 | +23.10 |
| Se7 | -58.960 | -0.41 | +8.13 | +17.09 |
| Se8 | -59.292 | -0.08 | +10.29 | +20.41 |
| Se9 | -59.765 | +0.39 | +10.12 | +18.45 |
| Se10 | -59.563 | +0.19 | +12.37 | +22.72 |
| Se11 | -59.620 | +0.25 | +10.21 | +18.59 |
| Se12 | -59.403 | +0.03 | +12.10 | +22.05 |
| Se13 | -59.577 | +0.21 | +10.22 | +20.73 |
| Se14 | -59.411 | +0.04 | +10.65 | +21.03 |
| Se15 | -59.299 | -0.07 | +10.53 | +20.58 |
| Se16 | -58.898 | -0.47 | +9.26 | +18.64 |
| Se17 | -58.990 | -0.38 | +8.14 | +16.85 |
| Se18 | -59.643 | +0.27 | +10.03 | +17.64 |
| O1 | -122.823 | +0.05 | +26.43 | +40.70 |
| O2 | -122.731 | -0.05 | +26.80 | +40.90 |

The Madelung potentials are Ewald sums over point charges at the other nuclei. A higher one binds electrons more tightly, but it leaves out the atom's own charge and the shapes of its neighbours, so it need not follow small shifts. Their energy, E = ½ Σ qV, is -10.92 eV per atom with the Bader charges and -34.88 with the nominal ones.

## Thermal expansion and heat capacity of polymorph S4

The phonons here are calculated in the learned interatomic potential that was used for the structure search.

A harmonic crystal doesn't expand. A real one does because its frequencies change with strain, so that straining it can lower the phonons' free energy at the cost of some elastic energy. Two routes are taken. The first expands to first order about the static structure, which gives every direction. The second finds the least of the free energy over several volumes, which also gives the bulk modulus against temperature, but it keeps the static shape of the cell at each volume. Neither includes the change of frequency that the phonons' own amplitudes bring.

### Polymorph S4

The structure (Cm, 30 atoms) was taken from DFT and relaxed again in the learned potential, since phonons need a structure at rest in the forces that are used. Its volume went from 26.381 to 25.846 Å³ per atom, a change of −2.0%, and the furthest that an atom moved within the cell was 0.056 Å. The conventional cell is then a = 29.427, b = 3.541 and c = 15.227 Å, with α = 90.0°, β = 102.2° and γ = 90.0°.

The force constants come from moving each of the 30 atoms of the primitive cell by ±0.02 Å along three axes, in a supercell of 1260 atoms. On a mesh of 22×6×6 wave vectors, which avoids Γ, the frequencies reach 33.16 THz and average 6.86 THz. The lowest is 0.10 THz, so none is imaginary.

The mesh's modes are spread as follows, per atom of the crystal. Each mode is divided among the elements by their shares of its kinetic energy.

| Frequency (THz) | All | O | Si | Se | Zr |
| --- | --- | --- | --- | --- | --- |
| 0.00 to 1.11 | 0.0779 | 0.0009 | 0.0063 | 0.0598 | 0.0110 |
| 1.11 to 2.21 | 0.2722 | 0.0080 | 0.0145 | 0.2166 | 0.0331 |
| 2.21 to 3.32 | 0.4182 | 0.0108 | 0.0294 | 0.3039 | 0.0741 |
| 3.32 to 4.42 | 0.4316 | 0.0087 | 0.0300 | 0.3575 | 0.0354 |
| 4.42 to 5.53 | 0.4626 | 0.0048 | 0.0188 | 0.4005 | 0.0385 |
| 5.53 to 6.63 | 0.2859 | 0.0157 | 0.0038 | 0.1814 | 0.0849 |
| 6.63 to 7.74 | 0.2542 | 0.0323 | 0.0020 | 0.1429 | 0.0770 |
| 7.74 to 8.84 | 0.0640 | 0.0009 | 0.0007 | 0.0192 | 0.0431 |
| 8.84 to 9.95 | 0.1333 | 0.0493 | 0.0386 | 0.0449 | 0.0005 |
| 9.95 to 11.05 | 0.0030 | 0.0000 | 0.0024 | 0.0007 | 0.0000 |
| 11.05 to 12.16 | 0.0727 | 0.0003 | 0.0574 | 0.0148 | 0.0002 |
| 12.16 to 13.26 | 0.2000 | 0.0019 | 0.1618 | 0.0345 | 0.0018 |
| 13.26 to 14.37 | 0.1296 | 0.0024 | 0.1123 | 0.0146 | 0.0003 |
| 14.37 to 15.48 | 0.0481 | 0.0016 | 0.0400 | 0.0064 | 0.0001 |
| 15.48 to 16.58 | 0.0131 | 0.0002 | 0.0111 | 0.0018 | 0.0000 |
| 19.90 to 21.00 | 0.0667 | 0.0090 | 0.0569 | 0.0007 | 0.0000 |
| 30.95 to 32.06 | 0.0415 | 0.0331 | 0.0084 | 0.0000 | 0.0000 |
| 32.06 to 33.16 | 0.0252 | 0.0198 | 0.0054 | 0.0000 | 0.0000 |

#### Heat capacity and entropy

With x = hν/kT, a mode adds k·x²eˣ/(eˣ − 1)² to the heat capacity, k[x/(eˣ − 1) − ln(1 − e⁻ˣ)] to the entropy, and hν/2 + kT ln(1 − e⁻ˣ) to the free energy. These are averaged over the mesh, and given per atom. The mean square frequency is 79.19 THz², which corresponds to a Debye temperature of (h/k)·√(5⟨ν²⟩/3) = 551 K.

| T (K) | Free energy (meV) | Energy (meV) | Entropy (k) | Cv (k) | Cv (J/(g K)) |
| --- | --- | --- | --- | --- | --- |
| 0 | 42.58 | 42.58 | 0.0000 | 0.0000 | 0.0000 |
| 30 | 42.43 | 42.91 | 0.1853 | 0.3693 | 0.0464 |
| 40 | 42.21 | 43.32 | 0.3220 | 0.5935 | 0.0745 |
| 50 | 41.87 | 43.93 | 0.4786 | 0.8169 | 0.1026 |
| 75 | 40.38 | 46.23 | 0.9050 | 1.2966 | 0.1628 |
| 100 | 37.97 | 49.42 | 1.3291 | 1.6502 | 0.2072 |
| 125 | 34.67 | 53.27 | 1.7267 | 1.9101 | 0.2398 |
| 150 | 30.55 | 57.61 | 2.0930 | 2.1050 | 0.2643 |
| 200 | 20.11 | 67.29 | 2.7380 | 2.3698 | 0.2975 |
| 250 | 7.10 | 77.89 | 3.2859 | 2.5347 | 0.3182 |
| 300 | −8.10 | 89.06 | 3.7583 | 2.6435 | 0.3319 |
| 350 | −25.20 | 100.62 | 4.1718 | 2.7190 | 0.3413 |
| 400 | −43.98 | 112.46 | 4.5386 | 2.7733 | 0.3482 |
| 450 | −64.26 | 124.50 | 4.8677 | 2.8136 | 0.3532 |
| 500 | −85.89 | 136.69 | 5.1658 | 2.8444 | 0.3571 |
| 600 | −132.72 | 161.40 | 5.6885 | 2.8871 | 0.3625 |
| 700 | −183.71 | 186.41 | 6.1357 | 2.9147 | 0.3659 |
| 800 | −238.30 | 211.61 | 6.5262 | 2.9334 | 0.3683 |
| 900 | −296.06 | 236.95 | 6.8726 | 2.9466 | 0.3699 |
| 1000 | −356.65 | 262.38 | 7.1835 | 2.9563 | 0.3711 |

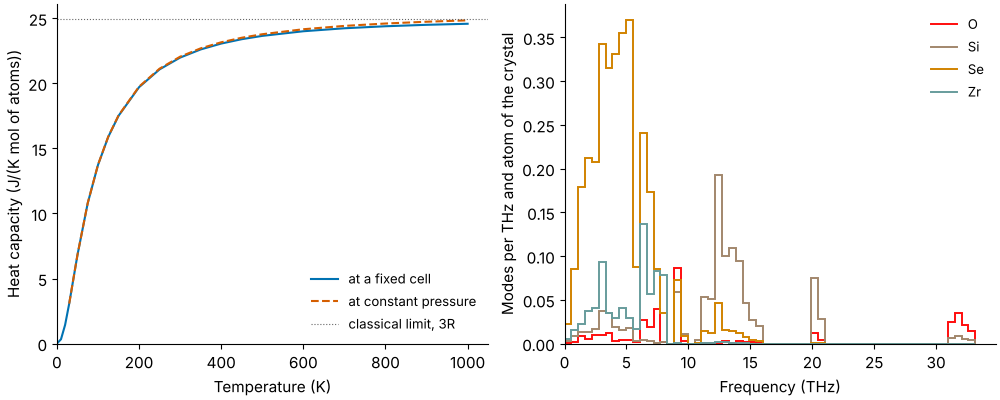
The lattice's heat capacity in S4 (left), and the density of the phonons from which it comes, divided among the elements by their shares of each mode's kinetic energy (right).

#### Stiffness

The cell was strained by ±0.6% in each of the six Voigt directions, with shears as engineering strains, and its atoms were relaxed each time. x, y and z are the Cartesian axes in which the conventional cell's unit vectors are a = (0.000, 1.000, 0.000), b = (−1.000, 0.000, 0.000), c = (0.000, −0.212, 0.977). Stresses are in GPa, and positive in tension.

| Strain | xx | yy | zz | yz | xz | xy | Energy (meV/atom) | Largest shift (Å) |
| --- | --- | --- | --- | --- | --- | --- | --- | --- |
| +xx | 0.811 | 0.045 | 0.039 | 0.004 | 0.000 | 0.000 | 0.397 | 0.017 |
| −xx | −0.828 | −0.046 | −0.040 | −0.003 | 0.000 | 0.000 | 0.403 | 0.016 |
| +yy | 0.043 | 0.132 | 0.054 | 0.009 | 0.000 | 0.000 | 0.069 | 0.021 |
| −yy | −0.048 | −0.148 | −0.058 | −0.009 | 0.000 | 0.000 | 0.074 | 0.020 |
| +zz | 0.037 | 0.052 | 0.144 | −0.003 | 0.000 | 0.000 | 0.075 | 0.044 |
| −zz | −0.042 | −0.060 | −0.172 | 0.007 | 0.000 | 0.000 | 0.081 | 0.044 |
| +yz | 0.003 | 0.008 | −0.006 | 0.036 | 0.000 | 0.000 | 0.021 | 0.030 |
| −yz | −0.004 | −0.011 | 0.005 | −0.035 | 0.000 | 0.000 | 0.020 | 0.030 |
| +xz | 0.002 | −0.001 | −0.002 | 0.000 | 0.078 | 0.003 | 0.041 | 0.033 |
| −xz | 0.001 | −0.001 | −0.002 | 0.000 | −0.078 | −0.003 | 0.041 | 0.033 |
| +xy | 0.001 | −0.001 | 0.000 | −0.001 | 0.003 | 0.026 | 0.016 | 0.028 |
| −xy | 0.001 | −0.001 | 0.000 | −0.001 | −0.003 | −0.026 | 0.016 | 0.028 |

Each column of the stiffness is the difference between two such stresses over 0.012. So C₁₁ = (0.811 − (−0.828))/0.012 = 136.6 GPa. Making the matrix symmetric and giving it the relaxed structure's symmetry changes no entry by more than 0.1 GPa.

| C (GPa) | xx | yy | zz | yz | xz | xy |
| --- | --- | --- | --- | --- | --- | --- |
| xx | 136.6 | 7.6 | 6.6 | 0.6 | 0.0 | 0.0 |
| yy | 7.6 | 23.4 | 9.3 | 1.5 | 0.0 | 0.0 |
| zz | 6.6 | 9.3 | 26.3 | −0.9 | 0.0 | 0.0 |
| yz | 0.6 | 1.5 | −0.9 | 5.9 | 0.0 | 0.0 |
| xz | 0.0 | 0.0 | 0.0 | 0.0 | 13.0 | 0.5 |
| xy | 0.0 | 0.0 | 0.0 | 0.0 | 0.5 | 4.3 |

Its least eigenvalue is 4.3 GPa, so it resists every strain. Its inverse is the compliance S, and one over the sum of S's upper left nine entries is the static bulk modulus under even pressure, 16.3 GPa.

#### Grüneisen parameters

The force constants were calculated again in each of the twelve strained cells. A mode with eigenvector e and angular frequency ω then has γᵢ = −⟨e|∂D/∂εᵢ|e⟩/(2ω²) = −∂ln ω/∂εᵢ, where D is the dynamical matrix, and its volume parameter is the mean of γ along x, y and z. The optical modes at Γ are these. Each tensor is given the relaxed structure's symmetry, since a supercell can have less. Modes within 0.005 THz share their mean. No separate long-range electric term is added to the phonons, so the splitting of longitudinal from transverse optical modes is missing at Γ and rough near it.

| Mode | THz | Mostly | γ xx | γ yy | γ zz | γ volume |
| --- | --- | --- | --- | --- | --- | --- |
| 4 | 0.51 | Se 78% | 1.80 | 6.26 | 2.08 | 3.38 |
| 5 | 0.54 | Se 71% | 0.92 | 6.24 | 3.46 | 3.54 |
| 6 | 0.54 | Se 77% | 0.92 | 6.24 | 3.46 | 3.54 |
| 7 | 0.81 | Se 85% | 1.26 | 4.88 | −0.26 | 1.96 |
| 8 | 1.01 | Se 80% | 2.04 | 4.62 | 2.09 | 2.92 |
| 9 | 1.08 | Se 66% | −6.91 | 2.63 | 0.98 | −1.10 |
| 10 | 1.12 | Se 79% | 0.57 | 3.71 | −0.05 | 1.41 |
| 11 | 1.20 | Se 62% | −10.05 | 2.51 | 1.85 | −1.90 |
| 12 | 1.27 | Se 77% | 2.24 | 6.32 | 1.72 | 3.43 |
| 13 | 1.80 | Se 79% | 0.57 | 0.15 | 2.05 | 0.92 |
| 14 | 1.84 | Se 77% | 0.55 | 0.87 | 0.57 | 0.66 |
| 15 | 1.87 | Se 72% | −8.01 | 0.79 | −0.11 | −2.45 |
| 16 | 1.96 | Se 63% | −3.21 | 0.70 | −0.21 | −0.91 |
| 17 | 2.02 | Se 87% | −3.38 | 0.74 | 0.07 | −0.86 |
| 18 | 2.05 | Se 75% | 0.13 | 0.74 | 1.07 | 0.65 |
| 19 | 2.15 | Se 87% | −4.28 | 1.86 | 1.00 | −0.47 |
| 20 | 2.25 | Se 75% | 0.37 | 1.10 | 1.77 | 1.08 |
| 21 | 2.28 | Se 84% | −2.54 | 0.67 | 0.40 | −0.49 |
| 22 | 2.33 | Se 86% | −3.41 | 0.97 | 0.06 | −0.79 |
| 23 | 2.76 | Se 86% | −0.17 | 0.04 | 0.44 | 0.10 |
| 24 | 2.77 | Se 77% | −0.17 | 0.04 | 0.44 | 0.10 |
| 25 | 2.79 | Se 76% | −0.72 | 0.14 | 0.01 | −0.19 |
| 26 | 2.83 | Se 85% | 0.36 | 0.39 | 0.71 | 0.49 |
| 27 | 2.92 | Se 75% | 0.06 | 0.15 | 0.20 | 0.14 |
| 28 | 3.07 | Se 75% | 0.37 | 0.95 | 0.43 | 0.58 |
| 29 | 3.10 | Se 71% | −3.04 | 0.35 | 0.30 | −0.79 |
| 30 | 3.16 | Se 75% | −4.08 | 1.51 | 0.61 | −0.65 |
| 31 | 3.17 | Se 73% | 0.34 | 0.05 | 0.42 | 0.27 |
| 32 | 3.26 | Se 74% | 0.33 | 0.58 | 0.57 | 0.49 |
| 33 | 3.49 | Se 81% | 0.48 | 0.41 | 0.46 | 0.45 |
| 34 | 3.54 | Se 82% | 0.49 | 0.45 | 0.38 | 0.44 |
| 35 | 3.75 | Se 78% | −0.11 | 0.19 | 0.20 | 0.09 |
| 36 | 3.76 | Se 98% | −0.11 | 0.19 | 0.20 | 0.09 |
| 37 | 3.78 | Se 98% | −0.51 | 0.38 | 0.30 | 0.06 |
| 38 | 3.81 | Se 78% | 0.19 | 0.22 | 0.06 | 0.16 |
| 39 | 4.06 | Se 99% | −1.07 | 0.23 | 0.18 | −0.22 |
| 40 | 4.07 | Se 85% | 0.39 | −0.03 | 0.20 | 0.19 |
| 41 | 4.12 | Se 99% | −1.10 | 0.59 | 0.15 | −0.12 |
| 42 | 4.14 | Se 83% | 0.40 | 0.15 | 0.09 | 0.21 |
| 43 | 4.63 | Se 83% | 0.23 | 0.13 | 0.34 | 0.23 |
| 44 | 4.63 | Se 82% | 0.23 | 0.01 | 0.24 | 0.16 |
| 45 | 4.68 | Se 52% | −0.78 | 0.26 | 0.53 | 0.00 |
| 46 | 4.70 | Se 51% | −1.50 | 0.46 | 0.23 | −0.27 |
| 47 | 4.81 | Se 95% | 0.26 | 0.17 | 0.26 | 0.23 |
| 48 | 4.92 | Se 97% | 0.39 | 0.51 | 0.55 | 0.49 |
| 49 | 5.09 | Se 91% | 0.59 | 0.31 | 0.37 | 0.42 |
| 50 | 5.13 | Se 90% | 0.30 | 0.32 | 0.40 | 0.34 |
| 51 | 5.26 | Zr 52% | −1.66 | 0.41 | 0.62 | −0.21 |
| 52 | 5.27 | Zr 52% | −1.62 | 0.42 | 0.61 | −0.20 |
| 53 | 5.65 | Se 95% | 0.63 | 0.02 | 0.04 | 0.23 |
| 54 | 5.67 | Se 95% | 0.72 | 0.18 | 0.14 | 0.35 |
| 55 | 6.27 | Se 88% | 0.85 | 0.10 | 0.24 | 0.40 |
| 56 | 6.31 | O 82% | −0.79 | −0.24 | −0.22 | −0.41 |
| 57 | 6.32 | Se 89% | 0.86 | 0.25 | 0.28 | 0.46 |
| 58 | 6.34 | O 83% | −0.73 | −0.19 | −0.39 | −0.43 |
| 59 | 6.75 | Zr 55% | 0.53 | 0.19 | 0.21 | 0.31 |
| 60 | 6.86 | Zr 54% | 0.70 | 0.29 | 0.41 | 0.47 |
| 61 | 7.04 | Se 71% | 0.53 | 0.11 | 0.19 | 0.28 |
| 62 | 7.10 | Se 90% | 0.40 | 0.13 | 0.13 | 0.22 |
| 63 | 7.20 | Se 73% | 0.32 | 0.06 | 0.20 | 0.19 |
| 64 | 7.32 | Se 53% | 0.07 | 0.17 | 0.09 | 0.11 |
| 65 | 7.59 | Zr 55% | 0.10 | 0.04 | −0.01 | 0.04 |
| 66 | 7.74 | Zr 57% | 0.10 | 0.31 | 0.13 | 0.18 |
| 67 | 7.87 | Zr 55% | 0.62 | 0.09 | 0.01 | 0.24 |
| 68 | 7.91 | Zr 55% | 0.68 | 0.13 | 0.06 | 0.29 |
| 69 | 9.06 | O 60% | 0.00 | −0.10 | 0.28 | 0.06 |
| 70 | 9.16 | O 60% | 0.10 | 0.01 | 0.47 | 0.19 |
| 71 | 9.46 | Si 49% | 0.69 | −0.05 | 0.09 | 0.24 |
| 72 | 9.48 | Si 49% | 0.62 | −0.03 | 0.19 | 0.26 |
| 73 | 10.97 | Si 78% | 1.64 | 0.01 | 0.24 | 0.63 |
| 74 | 11.12 | Si 78% | 1.57 | 0.10 | 0.37 | 0.68 |
| 75 | 11.23 | Si 78% | 1.56 | 0.11 | −0.03 | 0.55 |
| 76 | 11.30 | Si 77% | 1.49 | 0.07 | 0.00 | 0.52 |
| 77 | 11.31 | Si 78% | 1.59 | 0.23 | −0.07 | 0.58 |
| 78 | 11.47 | Si 77% | 1.54 | 0.19 | 0.27 | 0.67 |
| 79 | 12.49 | Si 75% | 0.05 | 0.05 | 0.15 | 0.08 |
| 80 | 12.59 | Si 75% | 0.01 | 0.06 | 0.17 | 0.08 |
| 81 | 14.48 | Si 84% | 0.72 | 0.05 | 0.08 | 0.28 |
| 82 | 14.54 | Si 84% | 0.76 | 0.09 | 0.11 | 0.32 |
| 83 | 15.07 | Si 81% | 0.58 | 0.02 | −0.06 | 0.18 |
| 84 | 15.23 | Si 82% | 0.43 | 0.07 | −0.11 | 0.13 |
| 85 | 15.78 | Si 85% | 0.66 | 0.02 | 0.09 | 0.25 |
| 86 | 15.80 | Si 85% | 0.68 | 0.03 | 0.19 | 0.30 |
| 87 | 20.57 | Si 86% | 0.23 | 0.07 | −0.02 | 0.10 |
| 88 | 20.59 | Si 87% | 0.23 | 0.13 | −0.02 | 0.11 |
| 89 | 32.61 | O 78% | 0.16 | 0.11 | 0.04 | 0.11 |
| 90 | 32.90 | O 78% | 0.19 | 0.21 | 0.05 | 0.15 |

Over the whole mesh, with the branches numbered by frequency at each wave vector:

| Branch | Range (THz) | Mean γ | Its standard deviation | Heat capacity at 300 K (k) | Mostly |
| --- | --- | --- | --- | --- | --- |
| 1 | 0.10 to 1.56 | 0.61 | 1.26 | 0.995 | Se 82% |
| 2 | 0.18 to 1.58 | 0.57 | 1.28 | 0.997 | Se 83% |
| 3 | 0.38 to 1.88 | 0.70 | 1.22 | 0.996 | Se 83% |
| 4 | 0.46 to 1.95 | 0.89 | 1.61 | 0.995 | Se 83% |
| 5 | 0.54 to 2.27 | 1.11 | 1.06 | 0.994 | Se 82% |
| 6 | 0.61 to 2.34 | 1.08 | 1.06 | 0.994 | Se 81% |
| 7 | 0.80 to 2.56 | 0.69 | 0.93 | 0.993 | Se 78% |
| 8 | 0.94 to 2.59 | 0.74 | 0.92 | 0.992 | Se 76% |
| 9 | 1.04 to 2.80 | 0.52 | 0.58 | 0.991 | Se 73% |
| 10 | 1.13 to 2.83 | 0.45 | 0.60 | 0.991 | Se 72% |
| 11 | 1.15 to 2.86 | 0.21 | 0.36 | 0.989 | Se 68% |
| 12 | 1.24 to 2.89 | 0.50 | 0.48 | 0.989 | Se 69% |
| 13 | 1.73 to 2.98 | 0.35 | 0.20 | 0.987 | Se 70% |
| 14 | 1.82 to 3.00 | 0.43 | 0.19 | 0.987 | Se 69% |
| 15 | 1.93 to 3.04 | 0.12 | 0.65 | 0.985 | Se 66% |
| 16 | 1.98 to 3.04 | 0.36 | 0.28 | 0.985 | Se 65% |
| 17 | 2.04 to 3.15 | 0.25 | 0.32 | 0.983 | Se 71% |
| 18 | 2.08 to 3.17 | 0.33 | 0.29 | 0.983 | Se 71% |
| 19 | 2.15 to 3.40 | 0.21 | 0.29 | 0.981 | Se 78% |
| 20 | 2.21 to 3.41 | 0.32 | 0.19 | 0.980 | Se 78% |
| 21 | 2.31 to 3.49 | 0.21 | 0.25 | 0.979 | Se 77% |
| 22 | 2.38 to 3.52 | 0.25 | 0.31 | 0.979 | Se 78% |
| 23 | 2.74 to 3.56 | 0.32 | 0.08 | 0.977 | Se 76% |
| 24 | 2.77 to 3.61 | 0.41 | 0.11 | 0.977 | Se 76% |
| 25 | 2.82 to 4.02 | 0.22 | 0.14 | 0.973 | Se 85% |
| 26 | 2.84 to 4.10 | 0.32 | 0.15 | 0.973 | Se 83% |
| 27 | 2.93 to 4.17 | 0.40 | 0.15 | 0.971 | Se 81% |
| 28 | 3.03 to 4.19 | 0.46 | 0.12 | 0.971 | Se 79% |
| 29 | 3.10 to 4.24 | 0.37 | 0.30 | 0.970 | Se 82% |
| 30 | 3.14 to 4.26 | 0.46 | 0.26 | 0.969 | Se 82% |
| 31 | 3.20 to 4.32 | 0.42 | 0.29 | 0.968 | Se 83% |
| 32 | 3.24 to 4.36 | 0.53 | 0.19 | 0.967 | Se 84% |
| 33 | 3.49 to 4.51 | 0.40 | 0.17 | 0.965 | Se 86% |
| 34 | 3.53 to 4.55 | 0.46 | 0.18 | 0.964 | Se 86% |
| 35 | 3.71 to 4.62 | 0.35 | 0.13 | 0.962 | Se 87% |
| 36 | 3.75 to 4.68 | 0.38 | 0.16 | 0.961 | Se 87% |
| 37 | 3.79 to 4.74 | 0.32 | 0.13 | 0.959 | Se 86% |
| 38 | 3.80 to 4.77 | 0.37 | 0.14 | 0.959 | Se 85% |
| 39 | 4.05 to 5.04 | 0.35 | 0.19 | 0.955 | Se 87% |
| 40 | 4.08 to 5.07 | 0.42 | 0.22 | 0.955 | Se 88% |
| 41 | 4.14 to 5.12 | 0.33 | 0.18 | 0.953 | Se 87% |
| 42 | 4.15 to 5.14 | 0.35 | 0.16 | 0.952 | Se 88% |
| 43 | 4.60 to 5.20 | 0.32 | 0.11 | 0.950 | Se 87% |
| 44 | 4.63 to 5.24 | 0.36 | 0.09 | 0.949 | Se 87% |
| 45 | 4.71 to 5.38 | 0.31 | 0.12 | 0.947 | Se 87% |
| 46 | 4.73 to 5.39 | 0.34 | 0.18 | 0.946 | Se 86% |
| 47 | 4.81 to 5.42 | 0.33 | 0.13 | 0.944 | Se 90% |
| 48 | 4.88 to 5.43 | 0.42 | 0.11 | 0.944 | Se 90% |
| 49 | 5.05 to 5.54 | 0.30 | 0.06 | 0.941 | Se 87% |
| 50 | 5.09 to 5.58 | 0.36 | 0.07 | 0.940 | Se 87% |
| 51 | 5.31 to 6.20 | 0.32 | 0.19 | 0.929 | Se 68% |
| 52 | 5.32 to 6.31 | 0.36 | 0.20 | 0.928 | Se 74% |
| 53 | 5.65 to 6.39 | 0.37 | 0.17 | 0.923 | Se 63% |
| 54 | 5.67 to 6.42 | 0.40 | 0.16 | 0.922 | Se 63% |
| 55 | 6.21 to 6.52 | 0.38 | 0.16 | 0.918 | Se 60% |
| 56 | 6.23 to 6.57 | 0.42 | 0.14 | 0.917 | Se 55% |
| 57 | 6.36 to 6.64 | 0.32 | 0.23 | 0.914 | Se 52% |
| 58 | 6.37 to 6.72 | 0.28 | 0.26 | 0.913 | Se 52% |
| 59 | 6.52 to 6.89 | 0.34 | 0.13 | 0.910 | Se 56% |
| 60 | 6.55 to 6.92 | 0.36 | 0.10 | 0.909 | Se 55% |
| 61 | 6.86 to 7.10 | 0.29 | 0.08 | 0.903 | Se 88% |
| 62 | 6.92 to 7.15 | 0.35 | 0.10 | 0.902 | Se 91% |
| 63 | 7.05 to 7.62 | 0.16 | 0.09 | 0.893 | Se 48% |
| 64 | 7.09 to 7.63 | 0.16 | 0.08 | 0.892 | Se 47% |
| 65 | 7.23 to 7.92 | 0.36 | 0.27 | 0.887 | Zr 58% |
| 66 | 7.26 to 7.93 | 0.43 | 0.18 | 0.885 | Zr 58% |
| 67 | 7.41 to 8.03 | 0.42 | 0.17 | 0.880 | Zr 63% |
| 68 | 7.50 to 8.06 | 0.45 | 0.19 | 0.878 | Zr 63% |
| 69 | 8.88 to 9.06 | 0.05 | 0.01 | 0.845 | O 62% |
| 70 | 8.99 to 9.16 | 0.19 | 0.01 | 0.842 | O 62% |
| 71 | 9.12 to 9.46 | 0.33 | 0.05 | 0.836 | Si 49% |
| 72 | 9.18 to 9.48 | 0.36 | 0.07 | 0.834 | Si 48% |
| 73 | 10.99 to 12.31 | 0.33 | 0.25 | 0.746 | Si 79% |
| 74 | 11.14 to 12.43 | 0.39 | 0.24 | 0.742 | Si 79% |
| 75 | 11.25 to 12.57 | 0.45 | 0.08 | 0.738 | Si 82% |
| 76 | 11.33 to 12.61 | 0.47 | 0.10 | 0.736 | Si 81% |
| 77 | 11.34 to 12.89 | 0.41 | 0.12 | 0.731 | Si 81% |
| 78 | 11.50 to 12.93 | 0.41 | 0.18 | 0.728 | Si 80% |
| 79 | 12.43 to 13.03 | 0.27 | 0.13 | 0.715 | Si 80% |
| 80 | 12.51 to 13.08 | 0.30 | 0.15 | 0.712 | Si 80% |
| 81 | 13.13 to 14.51 | 0.34 | 0.05 | 0.680 | Si 85% |
| 82 | 13.26 to 14.54 | 0.37 | 0.05 | 0.678 | Si 85% |
| 83 | 13.53 to 15.36 | 0.28 | 0.14 | 0.664 | Si 86% |
| 84 | 13.60 to 15.56 | 0.29 | 0.16 | 0.661 | Si 85% |
| 85 | 13.79 to 15.75 | 0.32 | 0.03 | 0.653 | Si 86% |
| 86 | 13.87 to 15.92 | 0.35 | 0.06 | 0.649 | Si 86% |
| 87 | 20.04 to 20.59 | 0.06 | 0.02 | 0.445 | Si 85% |
| 88 | 20.05 to 20.60 | 0.08 | 0.02 | 0.444 | Si 86% |
| 89 | 31.25 to 32.82 | 0.13 | 0.02 | 0.162 | O 79% |
| 90 | 31.48 to 33.16 | 0.18 | 0.03 | 0.158 | O 79% |

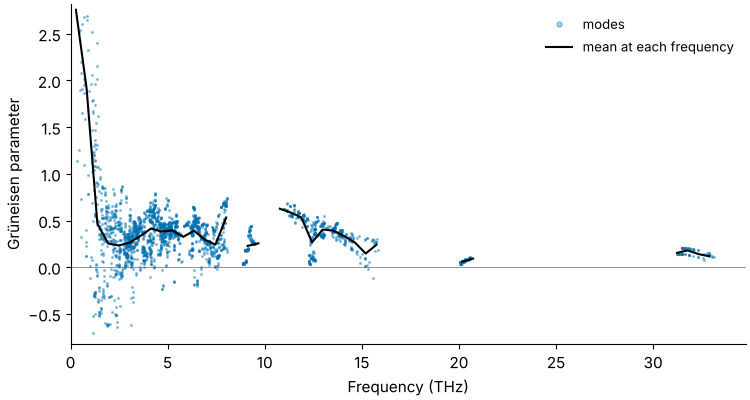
The volume Grüneisen parameters of 2,500 modes of S4 picked at random from the mesh, of which 31 lie outside the plot. A positive one softens as the crystal swells. Modes with a negative one hold 5.9% of the heat capacity at 300 K.

#### Expansion to first order

Warming at a fixed cell builds up a thermal pressure, positive in compression, whose slope with temperature is Σ c·γᵢ/V over the modes, where c is a mode's heat capacity. Letting the cell yield turns that into α = S·Σ c·γ/V. At 300 K, Cv = 2.6435 k per atom and V = 25.846 Å³ per atom, so Cv/V = 1.4121 MPa/K.

| Direction | γ, weighted by heat capacity | Thermal pressure's slope (MPa/K) | α (10⁻⁶/K) |
| --- | --- | --- | --- |
| xx | 0.533 | 0.753 | 4.20 |
| yy | 0.365 | 0.515 | 18.22 |
| zz | 0.266 | 0.375 | 6.65 |
| yz | 0.004 | 0.006 | −3.16 |
| xz | 0.000 | 0.000 | 0.00 |
| xy | 0.000 | 0.000 | 0.01 |

The first three add up to a volume coefficient of 29.1×10⁻⁶/K, and the shears are engineering strains. The tensor's principal values are 4.2, 6.4, 18.4×10⁻⁶/K. Zero-point motion alone swells the static cell by 0.30% in volume. The heat capacity at constant pressure adds T·V·α·C·α, which is 0.0084 k per atom at 300 K.

| T (K) | γ = αBV/Cv | α along a (10⁻⁶/K) | along b | along c | α volume | Volume over the static one (%) | Cp (J/(K mol of atoms)) |
| --- | --- | --- | --- | --- | --- | --- | --- |
| 30 | 0.940 | 10.75 | −0.59 | 1.78 | 11.39 | 0.321 | 3.072 |
| 40 | 0.720 | 12.57 | −0.43 | 2.59 | 14.02 | 0.334 | 4.937 |
| 50 | 0.605 | 13.86 | −0.12 | 3.31 | 16.22 | 0.349 | 6.796 |
| 75 | 0.477 | 15.79 | 0.81 | 4.68 | 20.30 | 0.395 | 10.789 |
| 100 | 0.424 | 16.76 | 1.62 | 5.61 | 22.95 | 0.449 | 13.735 |
| 125 | 0.395 | 17.29 | 2.27 | 6.26 | 24.73 | 0.509 | 15.902 |
| 150 | 0.376 | 17.59 | 2.77 | 6.72 | 25.98 | 0.572 | 17.530 |
| 200 | 0.355 | 17.92 | 3.48 | 7.30 | 27.56 | 0.707 | 19.746 |
| 250 | 0.343 | 18.10 | 3.92 | 7.63 | 28.48 | 0.847 | 21.131 |
| 300 | 0.335 | 18.22 | 4.20 | 7.82 | 29.07 | 0.991 | 22.050 |
| 350 | 0.330 | 18.31 | 4.38 | 7.95 | 29.46 | 1.137 | 22.691 |
| 400 | 0.327 | 18.38 | 4.51 | 8.03 | 29.74 | 1.285 | 23.157 |
| 450 | 0.324 | 18.43 | 4.61 | 8.09 | 29.94 | 1.435 | 23.506 |
| 500 | 0.323 | 18.48 | 4.68 | 8.13 | 30.09 | 1.585 | 23.776 |
| 600 | 0.320 | 18.55 | 4.77 | 8.19 | 30.30 | 1.887 | 24.159 |
| 700 | 0.318 | 18.60 | 4.83 | 8.22 | 30.44 | 2.190 | 24.416 |
| 800 | 0.317 | 18.63 | 4.87 | 8.25 | 30.53 | 2.495 | 24.599 |
| 900 | 0.317 | 18.65 | 4.90 | 8.26 | 30.60 | 2.801 | 24.737 |
| 1000 | 0.316 | 18.67 | 4.92 | 8.27 | 30.64 | 3.107 | 24.844 |

Under 30 K the mesh is too coarse for the few modes that count.

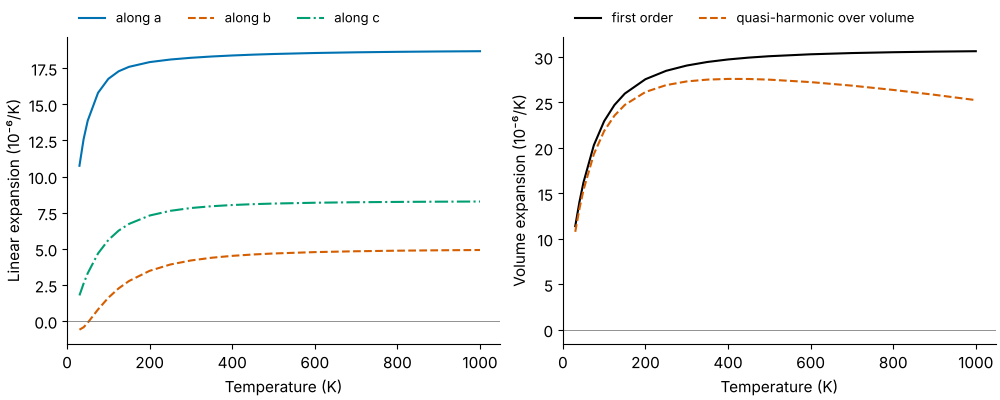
The coefficients of thermal expansion of S4, along the conventional cell's axes to first order (left) and of its volume (right). The quasi-harmonic curve ends where its least free energy leaves the volumes in the fit, or at 1,000 K.

#### The quasi-harmonic approximation over volume

At each of these volumes the cell's shape and the atoms were relaxed in the static potential, and the phonons were calculated again. Energies are in meV per atom, the static one being measured from the static minimum.

| Change (%) | Volume (Å³/atom) | Static energy | Static pressure (GPa) | Lowest mode (THz) | Mean (THz) | Phonons' free energy at 0 K | 300 K | 600 K | 900 K | In the fit |
| --- | --- | --- | --- | --- | --- | --- | --- | --- | --- | --- |
| −3.5 | 24.941 | 1.91 | 0.731 | 0.11 | 6.920 | 42.93 | −7.08 | −130.79 | −293.21 | yes |
| −2.0 | 25.329 | 0.58 | 0.377 | 0.11 | 6.893 | 42.76 | −7.55 | −131.67 | −294.51 | yes |
| −1.0 | 25.587 | 0.14 | 0.176 | 0.10 | 6.878 | 42.67 | −7.84 | −132.21 | −295.32 | yes |
| 0.0 | 25.846 | 0.00 | 0.000 | 0.09 | 6.864 | 42.58 | −8.10 | −132.72 | −296.06 | yes |
| 1.0 | 26.104 | 0.12 | −0.150 | 0.09 | 6.852 | 42.51 | −8.35 | −133.19 | −296.76 | yes |
| 2.0 | 26.363 | 0.47 | −0.278 | 0.08 | 6.842 | 42.44 | −8.57 | −133.61 | −297.39 | yes |
| 3.5 | 26.750 | 1.34 | −0.430 | 0.07 | 6.830 | 42.37 | −8.86 | −134.16 | −298.21 | yes |
| 5.0 | 27.138 | 2.52 | −0.537 | 0.07 | 6.822 | 42.32 | −9.09 | −134.61 | −298.88 | yes |
| 7.0 | 27.655 | 4.40 | −0.619 | 0.05 | 6.815 | 42.28 | −9.32 | −135.07 | −299.55 | yes |
| 9.5 | 28.301 | 6.99 | −0.658 | 0.05i | 6.812 | 42.26 | −9.40 | −135.18 | −299.68 | no |

Modes that are imaginary or under 0.1 THz are left out of the sums, and take their entropy with them. So the fit uses the longest run of volumes round the static one in which a real lowest mode keeps a third of its frequency, the share that is left out changes by under 0.05%, the cell relaxed, and the results lie on smooth curves.

The static energy is fitted by a third-order Birch–Murnaghan curve, which gives the calculated pressures within 0.01 GPa, and the phonons' free energy by a parabola, which misses it at 300 K by at most 0.004 meV per atom. Their sum F is least at the equilibrium volume. There B = V·∂²F/∂V², α = (∂s/∂V)/B with s the entropy, and Cp = Cv + T·V·B·α².

| T (K) | Volume (Å³/atom) | B (GPa) | α volume (10⁻⁶/K) | The same to first order | Cp (J/(K mol of atoms)) |
| --- | --- | --- | --- | --- | --- |
| 0 | 25.9215 | 16.2 | 0.0 | 0.0 | 0.000 |
| 50 | 25.9324 | 16.1 | 15.4 | 16.2 | 6.804 |
| 75 | 25.9439 | 16.0 | 19.3 | 20.3 | 10.796 |
| 100 | 25.9575 | 16.0 | 21.9 | 22.9 | 13.741 |
| 125 | 25.9717 | 15.9 | 23.6 | 24.7 | 15.907 |
| 150 | 25.9880 | 15.8 | 24.7 | 26.0 | 17.533 |
| 200 | 26.0206 | 15.7 | 26.2 | 27.6 | 19.745 |
| 250 | 26.0552 | 15.6 | 26.9 | 28.5 | 21.126 |
| 300 | 26.0911 | 15.5 | 27.3 | 29.1 | 22.040 |
| 350 | 26.1264 | 15.4 | 27.5 | 29.5 | 22.677 |
| 400 | 26.1624 | 15.3 | 27.6 | 29.7 | 23.137 |
| 450 | 26.1990 | 15.2 | 27.6 | 29.9 | 23.481 |
| 500 | 26.2349 | 15.1 | 27.5 | 30.1 | 23.744 |
| 600 | 26.3069 | 14.9 | 27.2 | 30.3 | 24.114 |
| 700 | 26.3781 | 14.8 | 26.9 | 30.4 | 24.356 |
| 800 | 26.4487 | 14.6 | 26.4 | 30.5 | 24.522 |
| 900 | 26.5179 | 14.5 | 25.8 | 30.6 | 24.642 |
| 1000 | 26.5857 | 14.4 | 25.3 | 30.6 | 24.730 |

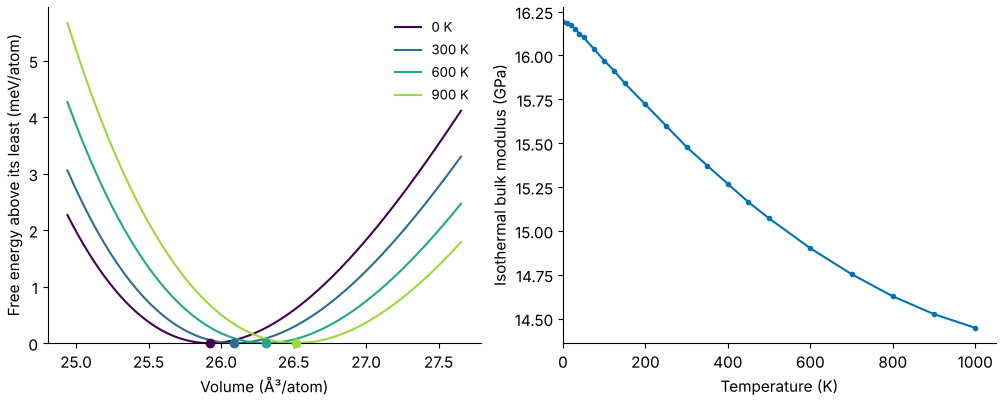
The fitted quasi-harmonic free energy of S4 against volume, each curve measured from its own lowest value, with a dot on each minimum that lies inside the range (left). The bulk modulus is the curvature at the minimum (right).

#### Error bars

The first-order calculation was repeated with a supercell of 660 atoms, a mesh of 16×4×4 and strains of ±1.0%. Its lowest mode is 0.16 THz. At 300 K the two runs give the following.

| Run | α along a (10⁻⁶/K) | along b | along c | α volume | γ = αBV/Cv | Static B (GPa) | Cp (J/(K mol of atoms)) | Entropy (J/(K mol of atoms)) |
| --- | --- | --- | --- | --- | --- | --- | --- | --- |
| Main | 18.22 | 4.20 | 7.82 | 29.07 | 0.34 | 16.28 | 22.05 | 31.25 |
| Repeated | 17.61 | 4.20 | 7.44 | 28.64 | 0.33 | 16.36 | 22.05 | 31.25 |

The fit over volume was repeated without an outer volume.

| Fit | B (GPa) | α volume (10⁻⁶/K) |
| --- | --- | --- |
| All volumes | 15.48 | 27.32 |
| Without the smallest | 15.58 | 27.31 |
| Without the largest | 15.49 | 27.35 |

| Value | Source | Arithmetic | Change |
| --- | --- | --- | --- |
| Volume expansion, first order (10⁻⁶/K) | supercell, mesh and strain | 28.64 − 29.07 | −0.43 |
| Volume expansion, first order (10⁻⁶/K) | the two theories | 27.32 − 29.07 | −1.75 |
| Volume expansion, quasi-harmonic over volume (10⁻⁶/K) | the two theories | 29.07 − 27.32 | 1.75 |
| Volume expansion, quasi-harmonic over volume (10⁻⁶/K) | the fit's range | 27.35 − 27.32 | 0.03 |
| Grüneisen parameter, αBV/Cv | supercell, mesh and strain | 0.33 − 0.34 | −0.01 |
| Grüneisen parameter, αBV/Cv | the two theories | −1.75 × 0.0115, which is BV/Cv in 10⁶ K | −0.02 |
| Cp (J/(K mol of atoms)) | supercell, mesh and strain | 22.05 − 22.05 | 0.00 |
| Cp (J/(K mol of atoms)) | the expansion's bar | 2 × 1.80/29.07 × 0.07, which is Cp − Cv | 0.01 |
| Vibrational entropy (J/(K mol of atoms)) | supercell, mesh and strain | 31.25 − 31.25 | 0.00 |
| Static bulk modulus (GPa) | supercell, mesh and strain | 16.36 − 16.28 | 0.08 |
| Bulk modulus, quasi-harmonic over volume (GPa) | the fit's range | 15.58 − 15.48 | 0.10 |

A value's bar is the root of the sum of the squares of its changes, and at least one in the last place that is printed.

### The polymorph's values

| At 300 K | Value | Error bar | The bar covers |
| --- | --- | --- | --- |
| Volume expansion, first order (10⁻⁶/K) | 29.1 | ±1.8 | supercell, mesh and strain; the two theories |
| Volume expansion, quasi-harmonic over volume (10⁻⁶/K) | 27.3 | ±1.8 | the two theories; the fit's range |
| Grüneisen parameter, αBV/Cv | 0.34 | ±0.02 | supercell, mesh and strain; the two theories |
| Cp (J/(K mol of atoms)) | 22.05 | ±0.01 | supercell, mesh and strain; the expansion's bar |
| Vibrational entropy (J/(K mol of atoms)) | 31.25 | ±0.01 | supercell, mesh and strain |
| Static bulk modulus (GPa) | 16.3 | ±0.1 | supercell, mesh and strain |
| Bulk modulus, quasi-harmonic over volume (GPa) | 15.5 | ±0.1 | the fit's range |
| Cp (J/(g K)) | 0.333 | ±0.001 | supercell, mesh and strain; the expansion's bar |
| Debye temperature of the hot limit, from the mean square frequency (K) | 551 | not calculated | nothing |

The linear expansion of S4 at 300 K, to first order and in 10⁻⁶/K, is:

| Run | Along a | Along b | Along c | Least principal value | Middle | Greatest |
| --- | --- | --- | --- | --- | --- | --- |
| Main | 18.2 | 4.2 | 7.8 | 4.2 | 6.4 | 18.4 |
| Repeated with other settings | 17.6 | 4.2 | 7.4 | 4.2 | 6.8 | 17.6 |

No bar covers anharmonicity beyond the quasi-harmonic level or the functional's error. No separate long-range electric term is added to the phonons, so the splitting of longitudinal from transverse optical modes is missing at Γ and rough near it. Values above room temperature assume that the phase survives.

## Thermal conductivity of the lattice of polymorph S4

The phonons here are calculated in the learned interatomic potential that was used for the structure search.

Phonons carry heat in two ways. Each mode travels as a particle until it is scattered, which gives κ = Σ c·v·v·τ/V from its heat capacity c, group velocity v and lifetime τ. Where branches lie closer together than their widths, heat also passes between them like a wave. That second part, the coherence, comes from the terms of the Green–Kubo formula that join two different branches at one wave vector, each weighted by a Lorentzian of their difference in frequency with the sum of their widths. It is negligible in simple crystals, but its share grows with temperature, and it can dominate in large or soft cells. Both need the modes' widths, and so the cubic part of the energy.

### Polymorph S4

The structure (30 atoms in the primitive cell) is at rest in the potential, and its harmonic constants come from a supercell of 1260 atoms.

#### How anharmonic it is

Six supercells were drawn at each temperature from the harmonic phonons' own distribution of displacements, with zero-point motion and without modes under 0.3 THz. The measure is the rms of the force that the harmonic constants miss, over the rms of the whole force. The test's supercell is smaller than the phonons', and has harmonic constants of its own. Perturbation theory is taken here to be rough where that passes 0.4.

| T (K) | All atoms | O | Si | Se | Zr |
| --- | --- | --- | --- | --- | --- |
| 100 | 0.176 | 0.182 | 0.198 | 0.135 | 0.131 |
| 300 | 0.207 | 0.204 | 0.219 | 0.198 | 0.201 |
| 600 | 0.310 | 0.338 | 0.338 | 0.281 | 0.300 |

#### Third-order force constants

Each atom of the primitive cell was moved by ±0.03 Å along each axis, together with each atom within 6.53 Å of it, in a supercell of 120 atoms. That took 50,256 supercells. From the force F on a third atom, Φ = −[F(+,+) − F(+,−) − F(−,+) + F(−,−)]/(4h²), where h is the step. The constants were kept for the 34,602 ordered sets of three atoms, the first in the primitive cell, that all lie within that range of one another. They should not depend on the order of the three, and averaging over the orders changed them by 0.75%. They should also sum to zero over any one atom, since moving the whole crystal costs nothing. The cut-off breaks that rule slightly, and restoring it changed them by 0.74%.

#### Widths

A mode decays into two others, or merges with one, at a rate given by the golden rule, and its width is that rate over 2π. The sum runs over a mesh of 168 wave vectors, of which 53 are distinct, with tetrahedra for the conservation of energy. Natural isotopes add a width that doesn't depend on temperature. Widths here are full widths in THz, and a lifetime is τ = 1/(2π × width). These are the optical modes at Γ. The rule fails for a mode that is wider than its frequency, and overstates the isotopes' width in a flat branch. No separate long-range electric term is added to the phonons, so the splitting of longitudinal from transverse optical modes is missing at Γ and rough near it.

| Mode | THz | Width at 100 K | 300 K | 600 K | From isotopes | Lifetime at 300 K (ps) |
| --- | --- | --- | --- | --- | --- | --- |
| 4 | 0.51 | 0.0022 | 0.0068 | 0.0137 | 0.0000 | 23.3 |
| 5 | 0.54 | 0.0024 | 0.0074 | 0.0149 | 0.0000 | 21.4 |
| 6 | 0.54 | 0.0021 | 0.0065 | 0.0131 | 0.0000 | 24.4 |
| 7 | 0.81 | 0.0033 | 0.0102 | 0.0204 | 0.0001 | 15.6 |
| 8 | 1.01 | 0.0039 | 0.0123 | 0.0246 | 0.0001 | 12.9 |
| 9 | 1.08 | 0.0070 | 0.0311 | 0.0650 | 0.0001 | 5.10 |
| 10 | 1.12 | 0.0044 | 0.0137 | 0.0276 | 0.0001 | 11.5 |
| 11 | 1.20 | 0.0155 | 0.0657 | 0.1366 | 0.0001 | 2.42 |
| 12 | 1.27 | 0.0071 | 0.0220 | 0.0442 | 0.0002 | 7.17 |
| 13 | 1.80 | 0.0047 | 0.0163 | 0.0330 | 0.0005 | 9.48 |
| 14 | 1.84 | 0.0065 | 0.0226 | 0.0460 | 0.0020 | 6.46 |
| 15 | 1.87 | 0.0288 | 0.1125 | 0.2315 | 0.0003 | 1.41 |
| 16 | 1.96 | 0.0099 | 0.0414 | 0.0859 | 0.0002 | 3.83 |
| 17 | 2.02 | 0.0110 | 0.0435 | 0.0895 | 0.0001 | 3.65 |
| 18 | 2.05 | 0.0065 | 0.0234 | 0.0478 | 0.0006 | 6.62 |
| 19 | 2.15 | 0.0201 | 0.0794 | 0.1635 | 0.0003 | 2.00 |
| 20 | 2.25 | 0.0102 | 0.0340 | 0.0689 | 0.0014 | 4.49 |
| 21 | 2.28 | 0.0246 | 0.0951 | 0.1952 | 0.0007 | 1.66 |
| 22 | 2.33 | 0.0174 | 0.0709 | 0.1465 | 0.0004 | 2.23 |
| 23 | 2.76 | 0.0638 | 0.1904 | 0.3809 | 0.0156 | 0.773 |
| 24 | 2.77 | 0.0077 | 0.0266 | 0.0542 | 0.0142 | 3.90 |
| 25 | 2.79 | 0.0087 | 0.0328 | 0.0673 | 0.0007 | 4.75 |
| 26 | 2.83 | 0.0369 | 0.1138 | 0.2286 | 0.0021 | 1.37 |
| 27 | 2.92 | 0.0135 | 0.0441 | 0.0892 | 0.0015 | 3.49 |
| 28 | 3.07 | 0.0165 | 0.0533 | 0.1077 | 0.0022 | 2.86 |
| 29 | 3.10 | 0.0189 | 0.0736 | 0.1518 | 0.0028 | 2.08 |
| 30 | 3.16 | 0.0239 | 0.0931 | 0.1917 | 0.0014 | 1.68 |
| 31 | 3.17 | 0.0075 | 0.0259 | 0.0528 | 0.0016 | 5.79 |
| 32 | 3.26 | 0.0100 | 0.0335 | 0.0681 | 0.0020 | 4.47 |
| 33 | 3.49 | 0.0148 | 0.0514 | 0.1045 | 0.0016 | 3.01 |
| 34 | 3.54 | 0.0175 | 0.0622 | 0.1270 | 0.0027 | 2.45 |
| 35 | 3.75 | 0.0146 | 0.0538 | 0.1100 | 0.0033 | 2.79 |
| 36 | 3.76 | 0.0146 | 0.0585 | 0.1208 | 0.0041 | 2.54 |
| 37 | 3.78 | 0.0170 | 0.0683 | 0.1410 | 0.0012 | 2.29 |
| 38 | 3.81 | 0.0211 | 0.0682 | 0.1377 | 0.0016 | 2.28 |
| 39 | 4.06 | 0.0184 | 0.0718 | 0.1479 | 0.0347 | 1.49 |
| 40 | 4.07 | 0.0154 | 0.0545 | 0.1110 | 0.0056 | 2.65 |
| 41 | 4.12 | 0.0195 | 0.0771 | 0.1588 | 0.0021 | 2.01 |
| 42 | 4.14 | 0.0324 | 0.1080 | 0.2185 | 0.0025 | 1.44 |
| 43 | 4.63 | 0.0243 | 0.0793 | 0.1607 | 0.0021 | 1.95 |
| 44 | 4.63 | 0.0174 | 0.0543 | 0.1094 | 0.0032 | 2.77 |
| 45 | 4.68 | 0.0217 | 0.0754 | 0.1540 | 0.0052 | 1.97 |
| 46 | 4.70 | 0.0240 | 0.0820 | 0.1665 | 0.0020 | 1.90 |
| 47 | 4.81 | 0.0197 | 0.0588 | 0.1180 | 0.0073 | 2.41 |
| 48 | 4.92 | 0.0180 | 0.0548 | 0.1100 | 0.0094 | 2.48 |
| 49 | 5.09 | 0.0221 | 0.0687 | 0.1390 | 0.0040 | 2.19 |
| 50 | 5.13 | 0.0186 | 0.0569 | 0.1146 | 0.0139 | 2.25 |
| 51 | 5.26 | 0.0354 | 0.1153 | 0.2330 | 0.0023 | 1.35 |
| 52 | 5.27 | 0.0356 | 0.1161 | 0.2348 | 0.0024 | 1.34 |
| 53 | 5.65 | 0.0347 | 0.0981 | 0.1956 | 0.0018 | 1.59 |
| 54 | 5.67 | 0.0353 | 0.0986 | 0.1964 | 0.0034 | 1.56 |
| 55 | 6.27 | 0.0399 | 0.1507 | 0.3174 | 0.0142 | 0.965 |
| 56 | 6.31 | 0.0167 | 0.0838 | 0.2032 | 0.0025 | 1.84 |
| 57 | 6.32 | 0.0344 | 0.1026 | 0.2073 | 0.0059 | 1.47 |
| 58 | 6.34 | 0.0180 | 0.0633 | 0.1345 | 0.0016 | 2.45 |
| 59 | 6.75 | 0.0605 | 0.1640 | 0.3256 | 0.0288 | 0.825 |
| 60 | 6.86 | 0.0537 | 0.1484 | 0.2958 | 0.0164 | 0.966 |
| 61 | 7.04 | 0.0392 | 0.1064 | 0.2116 | 0.0170 | 1.29 |
| 62 | 7.10 | 0.0264 | 0.0763 | 0.1537 | 0.0192 | 1.67 |
| 63 | 7.20 | 0.0368 | 0.1040 | 0.2085 | 0.0112 | 1.38 |
| 64 | 7.32 | 0.0553 | 0.1468 | 0.2908 | 0.0084 | 1.03 |
| 65 | 7.59 | 0.0613 | 0.1564 | 0.3079 | 0.0145 | 0.931 |
| 66 | 7.74 | 0.0774 | 0.1930 | 0.3783 | 0.0151 | 0.765 |
| 67 | 7.87 | 0.0635 | 0.1589 | 0.3119 | 0.0129 | 0.926 |
| 68 | 7.91 | 0.0721 | 0.1799 | 0.3527 | 0.0108 | 0.835 |
| 69 | 9.06 | 0.0324 | 0.0821 | 0.1615 | 0.0248 | 1.49 |
| 70 | 9.16 | 0.0289 | 0.0739 | 0.1459 | 0.0175 | 1.74 |
| 71 | 9.46 | 0.0157 | 0.0393 | 0.0773 | 0.0080 | 3.36 |
| 72 | 9.48 | 0.0171 | 0.0449 | 0.0889 | 0.0177 | 2.54 |
| 73 | 10.97 | 0.0296 | 0.0804 | 0.1601 | 0.0109 | 1.74 |
| 74 | 11.12 | 0.0286 | 0.0754 | 0.1495 | 0.0000 | 2.11 |
| 75 | 11.23 | 0.0482 | 0.1207 | 0.2370 | 0.0132 | 1.19 |
| 76 | 11.30 | 0.0327 | 0.0828 | 0.1630 | 0.0116 | 1.69 |
| 77 | 11.31 | 0.0299 | 0.0735 | 0.1441 | 0.0036 | 2.07 |
| 78 | 11.47 | 0.0516 | 0.1359 | 0.2694 | 0.0172 | 1.04 |
| 79 | 12.49 | 0.0137 | 0.0373 | 0.0742 | 0.1732 | 0.756 |
| 80 | 12.59 | 0.0115 | 0.0311 | 0.0618 | 0.1986 | 0.693 |
| 81 | 14.48 | 0.0211 | 0.0429 | 0.0810 | 0.0267 | 2.29 |
| 82 | 14.54 | 0.0209 | 0.0421 | 0.0795 | 0.0170 | 2.69 |
| 83 | 15.07 | 0.0398 | 0.0908 | 0.1753 | 0.0106 | 1.57 |
| 84 | 15.23 | 0.0346 | 0.0788 | 0.1530 | 0.0112 | 1.77 |
| 85 | 15.78 | 0.0227 | 0.0498 | 0.0955 | 0.0058 | 2.86 |
| 86 | 15.80 | 0.0235 | 0.0502 | 0.0955 | 0.0172 | 2.36 |
| 87 | 20.57 | 0.0449 | 0.0721 | 0.1309 | 0.1499 | 0.717 |
| 88 | 20.59 | 0.0338 | 0.0547 | 0.1003 | 0.1562 | 0.754 |
| 89 | 32.61 | 0.2817 | 0.4176 | 0.6990 | 0.0309 | 0.355 |
| 90 | 32.90 | 0.0808 | 0.1945 | 0.3704 | 0.0253 | 0.724 |

Over the whole mesh at 300 K, with the branches numbered by frequency and the means weighted by heat capacity:

| Branch | Mean THz | Heat capacity (kJ/(m³ K)) | Mean speed (km/s) | Mean width (THz) | Particle conductivity (mW/(m K)) |
| --- | --- | --- | --- | --- | --- |
| 1 | 1.04 | 17.7 | 1.146 | 0.0259 | 261.4 |
| 2 | 1.09 | 17.6 | 1.122 | 0.0331 | 260.0 |
| 3 | 1.33 | 17.6 | 1.079 | 0.0139 | 187.3 |
| 4 | 1.39 | 17.7 | 1.026 | 0.0151 | 133.6 |
| 5 | 1.56 | 17.7 | 1.098 | 0.0165 | 122.6 |
| 6 | 1.64 | 17.7 | 1.024 | 0.0184 | 82.9 |
| 7 | 1.74 | 17.7 | 1.116 | 0.0185 | 92.6 |
| 8 | 1.82 | 17.7 | 1.513 | 0.0192 | 506.8 |
| 9 | 1.98 | 17.6 | 1.285 | 0.0239 | 197.3 |
| 10 | 2.04 | 17.6 | 1.085 | 0.0260 | 69.3 |
| 11 | 2.22 | 17.6 | 1.242 | 0.0308 | 134.8 |
| 12 | 2.28 | 17.6 | 1.276 | 0.0273 | 122.3 |
| 13 | 2.41 | 17.6 | 0.981 | 0.0294 | 42.4 |
| 14 | 2.46 | 17.6 | 0.856 | 0.0311 | 43.2 |
| 15 | 2.63 | 17.5 | 0.609 | 0.0411 | 45.8 |
| 16 | 2.67 | 17.5 | 0.629 | 0.0394 | 37.6 |
| 17 | 2.80 | 17.5 | 0.913 | 0.0288 | 62.7 |
| 18 | 2.83 | 17.5 | 0.883 | 0.0391 | 35.5 |
| 19 | 3.01 | 17.5 | 0.945 | 0.0398 | 33.1 |
| 20 | 3.05 | 17.5 | 0.848 | 0.0405 | 28.9 |
| 21 | 3.13 | 17.4 | 0.908 | 0.0452 | 30.3 |
| 22 | 3.17 | 17.4 | 0.850 | 0.0500 | 27.7 |
| 23 | 3.27 | 17.4 | 0.551 | 0.0827 | 19.1 |
| 24 | 3.31 | 17.4 | 0.469 | 0.0853 | 9.4 |
| 25 | 3.53 | 17.3 | 0.742 | 0.0549 | 20.9 |
| 26 | 3.58 | 17.3 | 0.811 | 0.0482 | 21.6 |
| 27 | 3.68 | 17.3 | 1.147 | 0.0423 | 48.6 |
| 28 | 3.71 | 17.3 | 1.190 | 0.0422 | 58.2 |
| 29 | 3.78 | 17.3 | 0.534 | 0.0478 | 8.6 |
| 30 | 3.81 | 17.3 | 0.534 | 0.0475 | 8.2 |
| 31 | 3.91 | 17.2 | 0.910 | 0.0574 | 40.7 |
| 32 | 3.95 | 17.2 | 0.802 | 0.0562 | 30.3 |
| 33 | 4.11 | 17.2 | 0.964 | 0.0475 | 31.4 |
| 34 | 4.14 | 17.2 | 0.973 | 0.0547 | 29.2 |
| 35 | 4.26 | 17.1 | 0.489 | 0.0552 | 8.1 |
| 36 | 4.30 | 17.1 | 0.555 | 0.0589 | 8.4 |
| 37 | 4.43 | 17.1 | 0.691 | 0.0716 | 12.3 |
| 38 | 4.45 | 17.1 | 0.707 | 0.0707 | 11.4 |
| 39 | 4.62 | 17.0 | 0.690 | 0.0649 | 22.3 |
| 40 | 4.65 | 17.0 | 0.712 | 0.0694 | 18.6 |
| 41 | 4.77 | 17.0 | 0.714 | 0.0690 | 11.0 |
| 42 | 4.80 | 17.0 | 0.770 | 0.0716 | 11.3 |
| 43 | 4.93 | 16.9 | 0.451 | 0.0763 | 6.2 |
| 44 | 4.96 | 16.9 | 0.426 | 0.0885 | 4.5 |
| 45 | 5.08 | 16.9 | 0.514 | 0.0908 | 4.5 |
| 46 | 5.11 | 16.8 | 0.433 | 0.0915 | 3.4 |
| 47 | 5.19 | 16.8 | 0.498 | 0.1403 | 11.7 |
| 48 | 5.22 | 16.8 | 0.626 | 0.0993 | 13.2 |
| 49 | 5.37 | 16.8 | 0.431 | 0.0857 | 4.1 |
| 50 | 5.40 | 16.7 | 0.406 | 0.0827 | 3.0 |
| 51 | 5.91 | 16.5 | 0.586 | 0.1418 | 6.7 |
| 52 | 5.95 | 16.5 | 0.730 | 0.1130 | 8.2 |
| 53 | 6.15 | 16.4 | 0.691 | 0.1421 | 5.4 |
| 54 | 6.18 | 16.4 | 0.696 | 0.1508 | 7.6 |
| 55 | 6.38 | 16.3 | 0.570 | 0.1461 | 3.5 |
| 56 | 6.41 | 16.3 | 0.616 | 0.1499 | 3.8 |
| 57 | 6.50 | 16.3 | 0.468 | 0.1496 | 3.5 |
| 58 | 6.54 | 16.3 | 0.528 | 0.1334 | 4.4 |
| 59 | 6.68 | 16.2 | 0.423 | 0.1923 | 1.7 |
| 60 | 6.72 | 16.2 | 0.502 | 0.1539 | 3.4 |
| 61 | 6.95 | 16.1 | 0.293 | 0.1137 | 0.9 |
| 62 | 7.00 | 16.1 | 0.329 | 0.1143 | 1.3 |
| 63 | 7.32 | 15.9 | 0.564 | 0.1285 | 3.0 |
| 64 | 7.35 | 15.9 | 0.581 | 0.1273 | 3.1 |
| 65 | 7.55 | 15.8 | 0.596 | 0.1854 | 2.4 |
| 66 | 7.60 | 15.8 | 0.758 | 0.1918 | 3.1 |
| 67 | 7.78 | 15.7 | 0.834 | 0.2210 | 3.7 |
| 68 | 7.84 | 15.6 | 0.718 | 0.2002 | 3.5 |
| 69 | 8.97 | 15.0 | 0.122 | 0.1105 | 0.1 |
| 70 | 9.07 | 15.0 | 0.119 | 0.1269 | 0.1 |
| 71 | 9.24 | 14.9 | 0.307 | 0.0888 | 1.7 |
| 72 | 9.29 | 14.9 | 0.296 | 0.0812 | 1.5 |
| 73 | 11.89 | 13.3 | 0.916 | 0.2461 | 13.5 |
| 74 | 11.99 | 13.2 | 0.918 | 0.2579 | 13.0 |
| 75 | 12.09 | 13.1 | 0.956 | 0.1298 | 12.9 |
| 76 | 12.15 | 13.1 | 0.918 | 0.1691 | 11.1 |
| 77 | 12.30 | 13.0 | 1.165 | 0.0819 | 18.9 |
| 78 | 12.39 | 13.0 | 1.070 | 0.1121 | 17.6 |
| 79 | 12.74 | 12.7 | 0.519 | 0.1313 | 3.0 |
| 80 | 12.83 | 12.7 | 0.390 | 0.1295 | 2.2 |
| 81 | 13.69 | 12.1 | 1.001 | 0.0898 | 13.4 |
| 82 | 13.75 | 12.1 | 0.855 | 0.0617 | 11.8 |
| 83 | 14.11 | 11.8 | 1.279 | 0.0826 | 24.0 |
| 84 | 14.19 | 11.8 | 1.429 | 0.0912 | 26.4 |
| 85 | 14.42 | 11.6 | 1.411 | 0.1317 | 28.2 |
| 86 | 14.50 | 11.6 | 1.455 | 0.1167 | 29.6 |
| 87 | 20.27 | 7.9 | 0.381 | 0.3774 | 0.4 |
| 88 | 20.29 | 7.9 | 0.382 | 0.3068 | 0.3 |
| 89 | 31.78 | 2.9 | 1.044 | 0.1076 | 3.9 |
| 90 | 32.03 | 2.8 | 1.107 | 0.1047 | 3.3 |

The heat capacity comes to 1.41 MJ/(m³ K), and the last column to 3.34 W/(m K). The mean mode moves at 0.77 km/s and has a width of 0.088 THz, against a mean spacing between branches of 33.16/90 = 0.37 THz. Weighted by the particle conductivity, the median speed is 2.02 km/s, the median lifetime 10 ps and the median mean free path 23 nm.

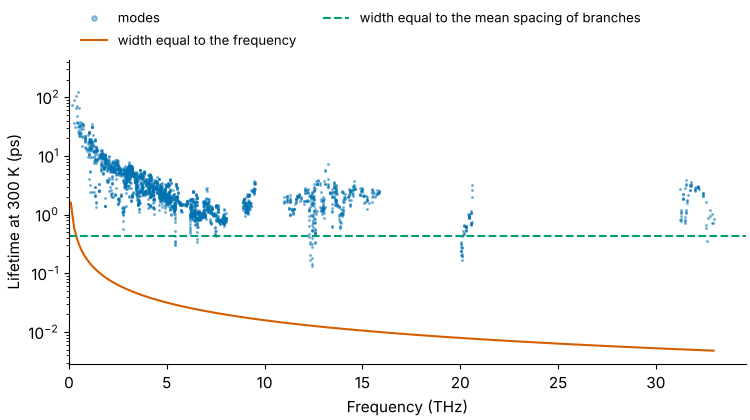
The lifetimes at 300 K of 2,500 modes of S4, picked at random from the mesh's distinct wave vectors. Modes below the dashed line overlap their neighbours, as do some above it where branches crowd. Below the solid line a mode would hardly oscillate, and none of those drawn lies there.

#### The conductivity

Conductivities are in W/(m K). x, y and z are the Cartesian axes in which the conventional cell's unit vectors are a = (0.000, 1.000, 0.000), b = (−1.000, 0.000, 0.000), c = (0.000, −0.212, 0.977).

| T (K) | xx | yy | zz | yz | xz | xy | Mean as particles | Mean between branches | Mean in total | Width ÷ frequency, capped at 100%, mean by heat capacity |
| --- | --- | --- | --- | --- | --- | --- | --- | --- | --- | --- |
| 50 | 56.707 | 1.283 | 1.242 | 0.213 | 0.013 | −0.018 | 19.719 | 0.025 | 19.744 | 0.2% |
| 100 | 27.847 | 0.604 | 0.583 | 0.097 | 0.006 | −0.009 | 9.603 | 0.075 | 9.678 | 0.4% |
| 150 | 18.711 | 0.408 | 0.403 | 0.063 | 0.004 | −0.006 | 6.398 | 0.109 | 6.507 | 0.7% |
| 200 | 14.364 | 0.316 | 0.323 | 0.046 | 0.003 | −0.005 | 4.869 | 0.132 | 5.001 | 0.9% |
| 300 | 10.035 | 0.230 | 0.249 | 0.030 | 0.002 | −0.003 | 3.345 | 0.160 | 3.505 | 1.3% |
| 400 | 7.812 | 0.191 | 0.216 | 0.022 | 0.002 | −0.002 | 2.562 | 0.177 | 2.740 | 1.7% |
| 500 | 6.439 | 0.170 | 0.199 | 0.017 | 0.001 | −0.002 | 2.080 | 0.189 | 2.269 | 2.2% |
| 600 | 5.501 | 0.158 | 0.190 | 0.014 | 0.001 | −0.002 | 1.752 | 0.198 | 1.950 | 2.6% |
| 750 | 4.541 | 0.148 | 0.184 | 0.011 | 0.001 | −0.001 | 1.417 | 0.208 | 1.624 | 3.2% |
| 900 | 3.886 | 0.144 | 0.184 | 0.008 | 0.001 | −0.001 | 1.189 | 0.215 | 1.405 | 3.9% |

At 300 K the principal values are 0.209, 0.271 and 10.0, and the terms between branches give 5% of the mean. From 300 to 600 K the mean goes as T to the power −0.85, where particles with a classical heat capacity would give −1. The value at 50 K hangs on few modes, and is the least sure.

With the heat capacity C, the mean conductivity gives the diffusivity κ/C, which sets how fast a change of temperature spreads, and the effusivity √(κC), which sets how much heat a surface takes up.

| T (K) | κ (W/(m K)) | C (MJ/(m³ K)) | Diffusivity (mm²/s) | Effusivity (W √s/(m² K)) |
| --- | --- | --- | --- | --- |
| 100 | 9.68 | 0.881 | 11.0 | 2920 |
| 300 | 3.50 | 1.41 | 2.48 | 2220 |
| 600 | 1.95 | 1.54 | 1.26 | 1730 |

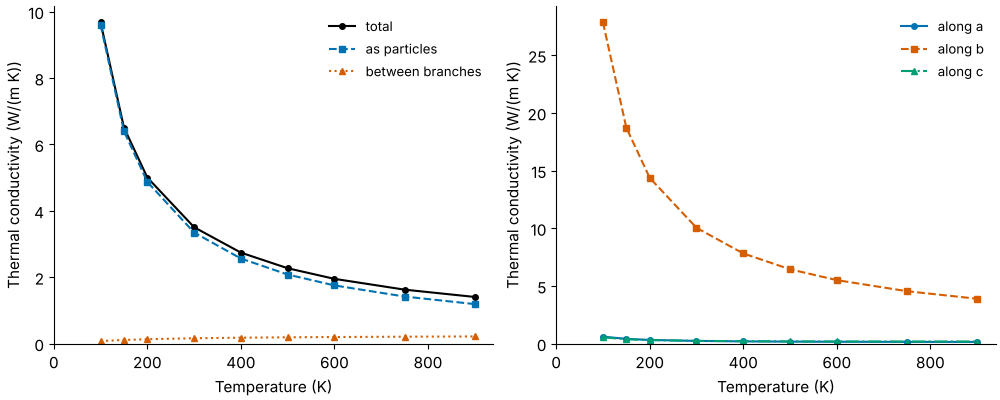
The lattice's thermal conductivity of S4, from the first run (on a mesh, with Lorentzian lines), as the mean over directions with its two parts (left), and in total along the conventional cell's axes (right).

#### Which phonons carry it

| Frequency (THz) | Particle conductivity at 300 K (mW/(m K)) |
| --- | --- |
| 0.00 to 1.66 | 1825.0 |
| 1.66 to 3.32 | 809.7 |
| 3.32 to 4.98 | 360.5 |
| 4.98 to 6.64 | 86.6 |
| 6.64 to 8.30 | 25.9 |
| 8.30 to 9.96 | 3.4 |
| 9.96 to 11.62 | 21.7 |
| 11.62 to 13.28 | 72.0 |
| 13.28 to 14.94 | 90.8 |
| 14.94 to 16.60 | 41.1 |
| 16.60 to 18.26 | 0.0 |
| 18.26 to 19.92 | 0.0 |
| 19.92 to 21.58 | 0.7 |
| 21.58 to 23.24 | 0.0 |
| 23.24 to 24.89 | 0.0 |
| 24.89 to 26.55 | 0.0 |
| 26.55 to 28.21 | 0.0 |
| 28.21 to 29.87 | 0.0 |
| 29.87 to 31.53 | 0.3 |
| 31.53 to 33.19 | 6.8 |

| Mean free path up to (nm) | Share of the particle conductivity |
| --- | --- |
| 0.96 | 0.9% |
| 1.9 | 2.8% |
| 3.9 | 8.8% |
| 7.7 | 24.6% |
| 15 | 41.3% |
| 31 | 60.4% |
| 62 | 75.5% |
| 124 | 83.0% |
| 247 | 98.3% |

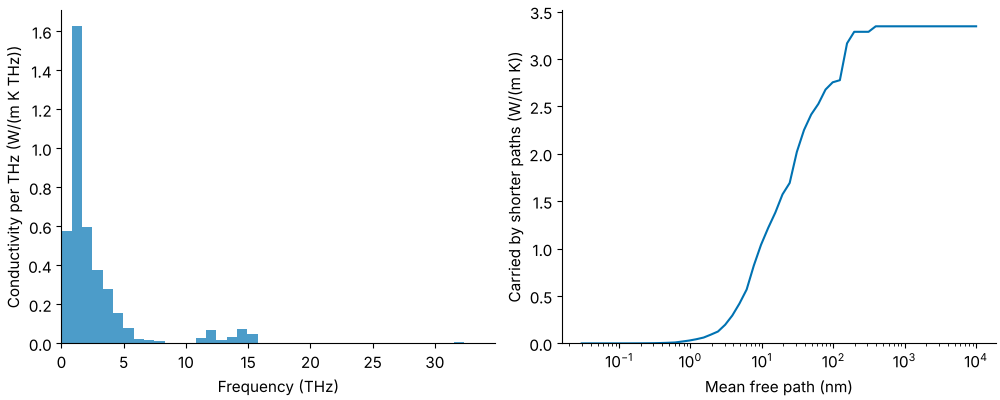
Which phonons of S4 carry the particle part of the conductivity at 300 K, by frequency (left) and accumulated over mean free path (right). Half of it comes from under 1.6 THz, and half from paths shorter than 23 nm.

Walls a distance L apart add a rate of about v/L to each mode. This is the mean conductivity with them, taking the terms between branches as unchanged, beside that of an isotopically pure crystal.

| T (K) | Large crystal | L = 10 nm | L = 30 nm | L = 100 nm | L = 1,000 nm | No isotopes |
| --- | --- | --- | --- | --- | --- | --- |
| 100 | 9.68 | 1.49 | 2.90 | 4.98 | 8.43 | 10.6 |
| 300 | 3.50 | 1.36 | 2.02 | 2.69 | 3.36 | 3.66 |
| 600 | 1.95 | 1.07 | 1.41 | 1.69 | 1.91 | 2.01 |

#### Convergence

At 300 K, as means over directions in W/(m K):

| Run | Wave vectors | Range of the constants (Å) | As particles | Between branches | Total |
| --- | --- | --- | --- | --- | --- |
| Main | 168 | 6.53 | 3.345 | 0.160 | 3.505 |
| Coarser mesh | 72 | 6.53 | 3.178 | 0.174 | 3.352 |
| Coarser mesh and shorter range | 72 | 5.36 | 3.667 | 0.173 | 3.840 |

The runs' differences give an error bar on the mean at 300 K. Where the finer mesh gives more, what a mesh misses is taken to go as its spacing.

| Source | Arithmetic | Change (W/(m K)) |
| --- | --- | --- |
| Mesh, carried on to an endless one | (3.505 − 3.352)/(∛(168/72) − 1) | 0.469 |
| Range of the constants | 3.840 − 3.352 | 0.488 |

The root of the sum of their squares is 0.677 W/(m K).

A finite mesh misses the longest sound waves, and relaxation times treat collisions that keep the crystal momentum as if they resisted the flow. Both tend to make the value too low, and leaving out four-phonon scattering and defects makes it too high.

### The polymorph's values

At 300 K the mean is 3.5 ± 0.7 W/(m K). That bar is the mean's alone, and covers the mesh and the range of the third-order constants, but those constants weren't tested against DFT for S4. It doesn't cover the harmonic supercell's size, four-phonon scattering, the shift of frequencies with temperature or defects, which may matter more.

At 300 K S4 conducts 0.231, 10.0 and 0.236 W/(m K) along its conventional axes a, b and c. Half of its particle part comes from mean free paths under 23 nm, and grains of 30 nm would bring the mean down to 2.02 W/(m K).

The formula for the coherence counts beating within one layer, chain or molecular unit as flow, even where no force joins that unit to the next. So it can overstate the conductivity across weak bonds, and with it the mean, which the bar doesn't cover. No separate long-range electric term is added to the phonons, so the splitting of longitudinal from transverse optical modes is missing at Γ and rough near it. The values are for a perfect crystal, and assume that the phase survives at each temperature.



Further known sources of error: the mesh of k-points or wave vectors.

## Inelastic neutron scattering of polymorph S4

The phonons here are calculated in the learned interatomic potential that was used for the structure search.

A neutron that creates a phonon loses that phonon's energy, so the scattering at each momentum transfer Q maps the spectrum. For one mode of angular frequency ω and eigenvector e, the strength is |Σ b·exp(−Q·U·Q/2)·(Q·e)/√m|²·(n + 1)·ħ/(2ω). Σ runs over the primitive cell's N atoms, b is the natural element's coherent scattering length in pymatgen's table, U the atom's mean square displacement, m its mass and n the mode's occupation. The dynamical matrix is taken at Q with the atoms' positions in its phases, so e already holds the phase factor through which the atoms interfere. S(Q, E) is the sum of the strengths in an energy bin, averaged over the directions of Q, and divided by N and by the bin's width. Modes under 0.1 THz are left out.

### Polymorph S4

The phonons are the learned potential's, from a supercell of 1260 atoms. In each of 40 shells of Q, 0.25 1/Å thick, 100 vectors were drawn at random. The table gives S(Q, E) in thousandths of fm² per meV and atom, averaged over ranges of Q in 1/Å. Empty rows are skipped. Below the optical modes the scattering comes from few of the vectors, and is the least sure. Warming fills the low modes, but its thermal factor also weakens every one-phonon line, so the warm spectrum can lie under the cold one at high energies.

| Energy (meV) | 20 K, Q 0 to 2 | 20 K, Q 2 to 4 | 20 K, Q 4 to 6 | 20 K, Q 6 to 8 | 20 K, Q 8 to 10 | 300 K, Q 2 to 10 |
| --- | --- | --- | --- | --- | --- | --- |
| 0.0 to 2.6 | 2.8 | 41.6 | 88.9 | 196.9 | 273.1 | 736.2 |
| 2.6 to 5.2 | 4.7 | 44.5 | 111.1 | 204.1 | 335.8 | 533.6 |
| 5.2 to 7.8 | 5.4 | 49.9 | 126.9 | 230.3 | 351.7 | 371.9 |
| 7.8 to 10.4 | 3.7 | 43.7 | 105.0 | 204.0 | 295.5 | 275.2 |
| 10.4 to 13.0 | 3.2 | 45.2 | 109.7 | 195.5 | 308.6 | 240.3 |
| 13.0 to 15.6 | 3.3 | 36.9 | 92.3 | 168.8 | 268.3 | 177.8 |
| 15.6 to 18.2 | 3.2 | 28.9 | 74.8 | 133.8 | 207.6 | 128.2 |
| 18.2 to 20.7 | 3.3 | 24.8 | 66.0 | 121.1 | 187.8 | 105.5 |
| 20.7 to 23.3 | 2.8 | 20.9 | 55.3 | 98.4 | 152.3 | 79.8 |
| 23.3 to 25.9 | 1.4 | 7.0 | 18.0 | 32.6 | 51.0 | 24.1 |
| 25.9 to 28.5 | 3.5 | 15.6 | 42.5 | 79.0 | 125.0 | 55.1 |
| 28.5 to 31.1 | 1.9 | 9.9 | 24.8 | 47.4 | 70.4 | 28.0 |
| 31.1 to 33.7 | 1.7 | 6.6 | 17.8 | 31.7 | 48.3 | 20.2 |
| 36.3 to 38.9 | 1.8 | 8.6 | 27.3 | 44.7 | 70.4 | 24.3 |
| 38.9 to 41.5 | 0.1 | 0.5 | 1.9 | 2.8 | 4.8 | 1.7 |
| 44.1 to 46.7 | 0.1 | 0.4 | 1.3 | 2.5 | 3.4 | 1.3 |
| 46.7 to 49.3 | 0.3 | 1.4 | 5.1 | 7.4 | 11.3 | 4.5 |
| 49.3 to 51.9 | 0.7 | 2.9 | 9.1 | 16.8 | 21.6 | 7.5 |
| 51.9 to 54.5 | 0.5 | 2.8 | 8.9 | 14.7 | 22.0 | 7.9 |
| 54.5 to 57.0 | 0.4 | 1.6 | 5.4 | 9.4 | 14.0 | 5.0 |
| 57.0 to 59.6 | 0.3 | 1.8 | 5.3 | 9.4 | 14.5 | 5.0 |
| 59.6 to 62.2 | 0.1 | 0.7 | 2.0 | 3.5 | 4.7 | 1.7 |
| 62.2 to 64.8 | 0.1 | 0.5 | 1.2 | 2.6 | 3.6 | 1.2 |
| 64.8 to 67.4 | 0.0 | 0.1 | 0.3 | 0.8 | 0.8 | 0.3 |
| 80.4 to 83.0 | 0.0 | 0.3 | 0.7 | 1.2 | 1.6 | 0.5 |
| 83.0 to 85.6 | 0.3 | 1.5 | 3.1 | 6.2 | 9.4 | 2.8 |
| 127.1 to 129.7 | 0.1 | 0.3 | 0.7 | 1.3 | 1.8 | 0.5 |
| 129.7 to 132.2 | 0.2 | 1.3 | 2.3 | 5.7 | 6.4 | 2.0 |
| 132.2 to 134.8 | 0.1 | 0.6 | 1.2 | 2.2 | 2.9 | 0.9 |
| 134.8 to 137.4 | 0.1 | 0.4 | 0.7 | 1.8 | 1.9 | 0.6 |

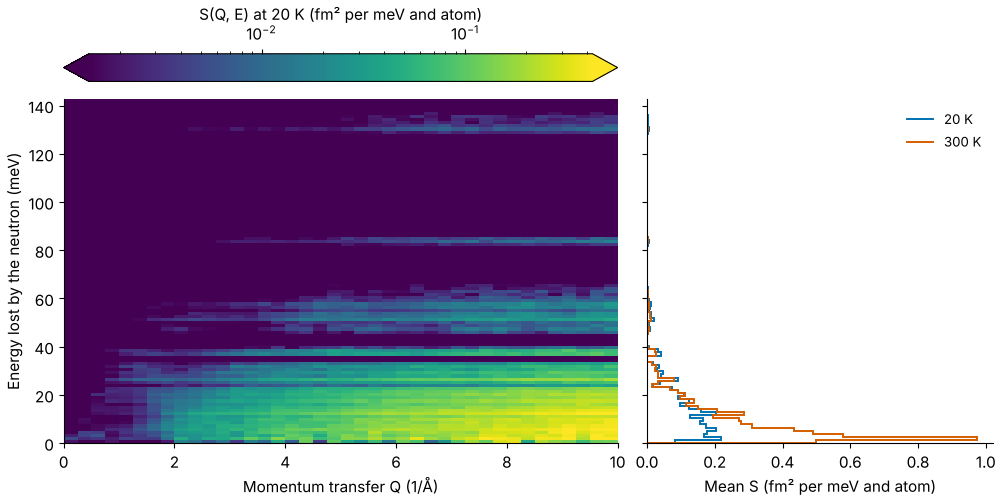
The coherent one-phonon scattering by a powder of S4 at 20 K (left, on a logarithmic scale), and its mean over Q from 2 to 10 1/Å at two temperatures (right). The speckle comes from sampling 100 vectors in each shell of Q.

These are the peaks of the mean spectrum at 20 K. A peak is a bin, 1.30 meV wide, that stands over three combined standard errors above the dip between it and any higher one. The search starts after the first bin that lies wholly above 0.1 THz, and at most the ten highest are listed. The spectrum is highest at 1.9 meV, with S = 0.2170 ±0.0126, but that bin doesn't pass this test, so the table omits it.

| Energy (meV) | THz | S (fm² per meV and atom) | Standard error of S over ten batches of directions |
| --- | --- | --- | --- |
| 5.8 | 1.41 | 0.2049 | ±0.0053 |
| 12.3 | 2.98 | 0.2022 | ±0.0017 |
| 17.5 | 4.23 | 0.1243 | ±0.0021 |
| 20.1 | 4.86 | 0.1079 | ±0.0017 |
| 26.6 | 6.43 | 0.0907 | ±0.0014 |
| 29.2 | 7.05 | 0.0467 | ±0.0006 |
| 31.8 | 7.68 | 0.0344 | ±0.0008 |
| 37.0 | 8.93 | 0.0417 | ±0.0011 |
| 51.2 | 12.38 | 0.0198 | ±0.0002 |
| 57.7 | 13.95 | 0.0108 | ±0.0004 |

### Limits

The bars cover the sampling alone. Incoherent scattering, absorption, scattering by several phonons and the modes' widths are left out, as is which Q and E an instrument can reach. No separate long-range electric term is added to the phonons, so the splitting of longitudinal from transverse optical modes is missing at Γ and rough near it.

## Local structure and the atoms' vibrations of polymorph S4

The phonons here are calculated in the learned interatomic potential that was used for the structure search.

Total scattering and X-ray absorption fine structure see distances between atoms, blurred by vibration. Neighbours tend to move together, so the blur is less than their separate motions would give. For two atoms joined by the unit vector d, the mean square relative displacement is σ² = d·U₁·d + d·U₂·d − 2⟨(d·u₁)(d·u₂)⟩, where U is an atom's own mean square displacement and the last term is summed over all the phonons with their phases.

### Polymorph S4

The phonons are the learned potential's, from a supercell of 1260 atoms and a mesh of 22×6×6 wave vectors. Distances are those of its static structure, with no thermal expansion.

#### Near contacts

Each row is a set of contacts that symmetry makes equal, in the first shell of its two elements. Two elements are listed if their shortest distance is within 1.25 times the larger of their nearest-neighbour distances. A shell ends at the widest gap in their distances that begins within 1.35 times the shortest. σ² is in Å². The last column is the share of the two atoms' separate motion at 300 K that their moving together removes.

| Pair | Length (Å) | In the primitive cell | σ² at 20 K | σ² at 100 K | σ² at 200 K | σ² at 300 K | σ² at 450 K | σ² at 600 K | Correlation |
| --- | --- | --- | --- | --- | --- | --- | --- | --- | --- |
| Si–O | 1.617 | 1 | 0.0018 | 0.0018 | 0.0018 | 0.0019 | 0.0021 | 0.0023 | 93% |
| Si–O | 1.620 | 1 | 0.0018 | 0.0018 | 0.0018 | 0.0019 | 0.0021 | 0.0024 | 94% |
| Si–O | 1.622 | 1 | 0.0018 | 0.0018 | 0.0018 | 0.0019 | 0.0021 | 0.0024 | 93% |
| Si–O | 1.623 | 1 | 0.0018 | 0.0018 | 0.0018 | 0.0019 | 0.0021 | 0.0024 | 93% |
| Si–Se | 2.258 | 1 | 0.0020 | 0.0020 | 0.0023 | 0.0028 | 0.0037 | 0.0047 | 92% |
| Si–Se | 2.263 | 1 | 0.0020 | 0.0021 | 0.0024 | 0.0029 | 0.0038 | 0.0049 | 89% |
| Si–Se | 2.263 | 1 | 0.0020 | 0.0021 | 0.0023 | 0.0029 | 0.0038 | 0.0048 | 92% |
| Si–Se | 2.265 | 1 | 0.0020 | 0.0021 | 0.0024 | 0.0029 | 0.0038 | 0.0049 | 89% |
| Si–Se | 2.268 | 1 | 0.0020 | 0.0021 | 0.0024 | 0.0029 | 0.0039 | 0.0049 | 91% |
| Si–Se | 2.268 | 1 | 0.0020 | 0.0021 | 0.0024 | 0.0029 | 0.0039 | 0.0049 | 93% |
| Si–Se | 2.269 | 1 | 0.0020 | 0.0021 | 0.0024 | 0.0029 | 0.0039 | 0.0049 | 88% |
| Si–Se | 2.272 | 1 | 0.0021 | 0.0021 | 0.0024 | 0.0030 | 0.0040 | 0.0050 | 94% |
| Si–Se | 2.278 | 2 | 0.0020 | 0.0020 | 0.0023 | 0.0029 | 0.0038 | 0.0048 | 85% |
| Si–Se | 2.281 | 2 | 0.0020 | 0.0021 | 0.0024 | 0.0029 | 0.0038 | 0.0049 | 84% |
| Si–Se | 2.283 | 2 | 0.0020 | 0.0021 | 0.0024 | 0.0029 | 0.0039 | 0.0049 | 85% |
| Si–Se | 2.286 | 2 | 0.0020 | 0.0021 | 0.0024 | 0.0029 | 0.0039 | 0.0050 | 85% |
| Si–Se | 2.292 | 2 | 0.0021 | 0.0021 | 0.0024 | 0.0030 | 0.0040 | 0.0051 | 83% |
| Si–Se | 2.295 | 2 | 0.0021 | 0.0021 | 0.0025 | 0.0031 | 0.0041 | 0.0052 | 85% |
| Zr–Se | 2.641 | 2 | 0.0019 | 0.0022 | 0.0033 | 0.0046 | 0.0066 | 0.0087 | 78% |
| Zr–Se | 2.645 | 2 | 0.0019 | 0.0023 | 0.0034 | 0.0047 | 0.0068 | 0.0090 | 77% |
| Zr–Se | 2.647 | 2 | 0.0020 | 0.0024 | 0.0036 | 0.0050 | 0.0073 | 0.0096 | 75% |
| Zr–Se | 2.650 | 2 | 0.0020 | 0.0025 | 0.0037 | 0.0052 | 0.0076 | 0.0100 | 74% |
| Zr–Se | 2.745 | 1 | 0.0021 | 0.0025 | 0.0038 | 0.0054 | 0.0078 | 0.0102 | 80% |
| Zr–Se | 2.763 | 1 | 0.0022 | 0.0027 | 0.0041 | 0.0058 | 0.0084 | 0.0110 | 80% |
| Zr–Se | 2.772 | 2 | 0.0021 | 0.0025 | 0.0038 | 0.0053 | 0.0077 | 0.0102 | 73% |
| Zr–Se | 2.772 | 1 | 0.0023 | 0.0028 | 0.0044 | 0.0062 | 0.0091 | 0.0120 | 75% |
| Zr–Se | 2.773 | 2 | 0.0021 | 0.0025 | 0.0038 | 0.0054 | 0.0078 | 0.0103 | 74% |
| Zr–Se | 2.773 | 1 | 0.0023 | 0.0028 | 0.0044 | 0.0062 | 0.0090 | 0.0119 | 75% |
| Zr–Se | 2.788 | 2 | 0.0023 | 0.0029 | 0.0046 | 0.0065 | 0.0094 | 0.0124 | 69% |
| Zr–Se | 2.789 | 2 | 0.0023 | 0.0030 | 0.0048 | 0.0068 | 0.0099 | 0.0131 | 69% |
| Zr–Se | 2.796 | 2 | 0.0022 | 0.0027 | 0.0041 | 0.0058 | 0.0085 | 0.0112 | 75% |
| Zr–Se | 2.801 | 2 | 0.0022 | 0.0027 | 0.0042 | 0.0060 | 0.0087 | 0.0115 | 75% |
| Zr–Se | 2.816 | 2 | 0.0024 | 0.0032 | 0.0051 | 0.0073 | 0.0107 | 0.0142 | 71% |
| Zr–Se | 2.817 | 2 | 0.0024 | 0.0031 | 0.0051 | 0.0072 | 0.0105 | 0.0139 | 72% |

Where a shell is narrow, a measurement sees its thermal σ² and the static variance of its lengths added together. By kind, and split at any gap of over 0.2 Å, these are:

| Pair | Contacts in the primitive cell | Mean length (Å) | Static variance (Å²) | Thermal σ² at 20 K (Å²) | At 300 K | Range of lengths (Å) | Range of σ² at 300 K |
| --- | --- | --- | --- | --- | --- | --- | --- |
| Si–O | 4 | 1.621 | 0.0000 | 0.0018 | 0.0019 | 1.617 to 1.623 | 0.0019 to 0.0019 |
| Si–Se | 20 | 2.278 | 0.0001 | 0.0020 | 0.0029 | 2.258 to 2.295 | 0.0028 to 0.0031 |
| Zr–Se | 28 | 2.747 | 0.0044 | 0.0022 | 0.0058 | 2.641 to 2.817 | 0.0046 to 0.0073 |

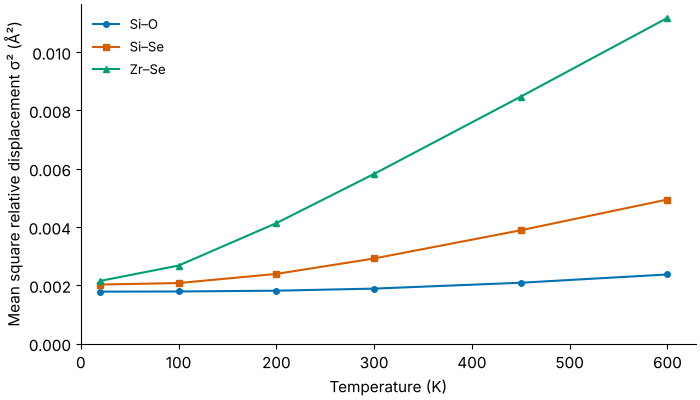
The mean σ² of each kind of near contact in S4. A stiff bond has a small value that rises slowly.

#### Pair distribution

Every pair within 13.5 Å adds a Gaussian of variance σ² at its distance. With ρᵢⱼ(r) the pairs of two elements per Å and per atom, each counted from both of its atoms, ρ the atoms per Å³ and w an element's weight, G(r) = Σ wᵢ·wⱼ·ρᵢⱼ(r)/(⟨w⟩²·r) − 4πr·ρ. Here ρ = 1/25.846. For X-rays w is taken as the atomic number, and for neutrons it is the natural element's scattering length in pymatgen's table. At 300 K, in 1/Å²:

| r (Å) | X-rays | neutrons |
| --- | --- | --- |
| 1.20 | −0.58 | −0.58 |
| 1.30 | −0.63 | −0.63 |
| 1.40 | −0.68 | −0.68 |
| 1.50 | −0.72 | −0.71 |
| 1.60 | −0.60 | −0.10 |
| 1.70 | −0.79 | −0.69 |
| 1.80 | −0.88 | −0.88 |
| 1.90 | −0.92 | −0.92 |
| 2.00 | −0.97 | −0.97 |
| 2.10 | −1.01 | −1.00 |
| 2.20 | −0.15 | 0.04 |
| 2.30 | 1.06 | 1.52 |
| 2.40 | −0.97 | −0.93 |
| 2.50 | −0.99 | −1.05 |
| 2.60 | 0.52 | 0.04 |
| 2.70 | 2.24 | 1.29 |
| 2.80 | 2.52 | 1.49 |
| 2.90 | −0.03 | −0.39 |
| 3.00 | −1.23 | −1.23 |
| 3.10 | −1.01 | −0.73 |
| 3.20 | −0.61 | 0.05 |
| 3.30 | 0.08 | 0.57 |
| 3.40 | 1.09 | 1.13 |
| 3.50 | 2.37 | 2.08 |
| 3.60 | 1.96 | 1.75 |
| 3.70 | 0.84 | 0.86 |
| 3.80 | 0.71 | 0.77 |
| 3.90 | 0.38 | 0.45 |
| 4.00 | 0.10 | 0.11 |
| 4.10 | 0.18 | 0.13 |
| 4.20 | −0.04 | −0.04 |
| 4.30 | −0.57 | −0.57 |
| 4.40 | −0.69 | −0.83 |
| 4.50 | −0.61 | −0.81 |
| 4.60 | −0.71 | −0.74 |
| 4.70 | −0.83 | −0.68 |
| 4.80 | −1.00 | −0.80 |
| 4.90 | −1.05 | −0.90 |
| 5.00 | −0.89 | −0.84 |
| 5.10 | −0.53 | −0.55 |
| 5.20 | −0.14 | −0.13 |
| 5.30 | −0.13 | −0.06 |
| 5.40 | −0.49 | −0.39 |
| 5.50 | −0.42 | −0.44 |
| 5.60 | 0.46 | 0.12 |
| 5.70 | 1.24 | 0.70 |
| 5.80 | 0.81 | 0.47 |
| 5.90 | 0.01 | −0.02 |
| 6.00 | −0.04 | 0.05 |
| 6.10 | 0.57 | 0.55 |
| 6.20 | 1.24 | 1.08 |
| 6.30 | 1.31 | 1.14 |
| 6.40 | 0.97 | 0.83 |
| 6.50 | 0.48 | 0.38 |
| 6.60 | −0.24 | −0.20 |
| 6.70 | −0.75 | −0.60 |
| 6.80 | −0.99 | −0.76 |
| 6.90 | −0.94 | −0.68 |
| 7.00 | −0.35 | −0.15 |
| 7.10 | 0.17 | 0.31 |
| 7.20 | −0.13 | 0.08 |
| 7.30 | −0.57 | −0.34 |
| 7.40 | −0.86 | −0.69 |
| 7.50 | −0.83 | −0.80 |
| 7.60 | −0.54 | −0.61 |
| 7.70 | −0.37 | −0.36 |
| 7.80 | −0.27 | −0.15 |
| 7.90 | −0.04 | 0.08 |
| 8.00 | 0.22 | 0.28 |

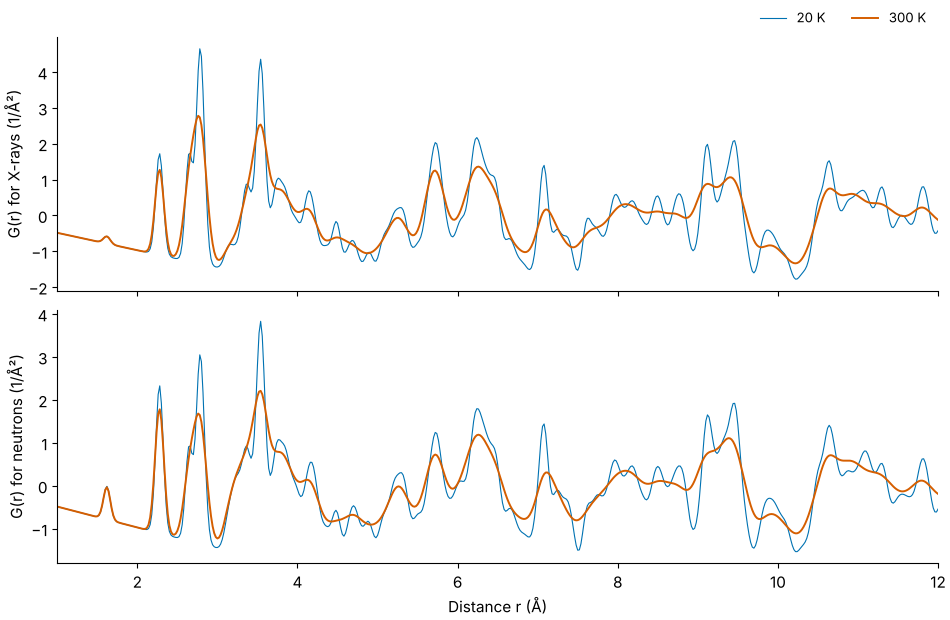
The reduced pair distribution function of S4 at 20 and 300 K, weighted for X-rays and for neutrons. The peaks' widths come from harmonic vibration alone, with no instrument's blur.

#### Kinetic energies and isotopes

An atom's kinetic energy K is half of its share of every mode's energy, and its mean force constant is its mass times its mean square angular frequency. K exceeds the classical 3kT/2 by an amount that, when hot, goes as the force constant over the mass, so among one element's sites the stiffest draws the heavy isotopes most. Modes too soft to count elsewhere are given their classical energy here. For a nominal isotope one unit heavier than the element's mean mass m, whether or not it has one, ln β = (K/kT − 3/2)/(m + 1), to first order in the mass. For the first site below at 300 K that is (59.520/25.852 − 1.5)/(16.00 + 1) = 47.20×10⁻³. Between two phases at equilibrium the difference of their 1000 ln β is the vibrational part of the fractionation, per thousand. In the heaviest elements the nucleus's size matters more.

| Element | Atoms | Nearest neighbour (Å) | K at 20 K (meV) | K at 300 K | K at 600 K | Force constant (N/m) | 1000 ln β at 300 K | At 600 K |
| --- | --- | --- | --- | --- | --- | --- | --- | --- |
| O | 1 | 1.620 | 44.243 | 59.520 | 89.996 | 343 | 47.20 | 14.15 |
| O | 1 | 1.617 | 44.151 | 59.571 | 90.060 | 345 | 47.32 | 14.23 |
| Si | 1 | 1.620 | 39.771 | 53.441 | 85.601 | 372 | 19.50 | 5.35 |
| Si | 1 | 1.622 | 39.761 | 53.414 | 85.579 | 371 | 19.46 | 5.33 |
| Si | 1 | 2.258 | 34.837 | 49.701 | 83.303 | 261 | 14.53 | 3.82 |
| Si | 1 | 1.617 | 39.925 | 53.558 | 85.674 | 376 | 19.66 | 5.40 |
| Si | 1 | 1.623 | 39.681 | 53.357 | 85.545 | 370 | 19.39 | 5.31 |
| Si | 1 | 2.263 | 34.603 | 49.564 | 83.227 | 257 | 14.34 | 3.77 |
| Se | 1 | 2.268 | 14.740 | 41.057 | 78.718 | 146 | 1.10 | 0.28 |
| Se | 1 | 2.281 | 13.827 | 41.135 | 78.769 | 153 | 1.14 | 0.29 |
| Se | 1 | 2.265 | 14.659 | 41.023 | 78.701 | 144 | 1.09 | 0.28 |
| Se | 1 | 2.295 | 13.289 | 40.954 | 78.674 | 141 | 1.05 | 0.27 |
| Se | 1 | 2.645 | 14.725 | 40.844 | 78.601 | 131 | 1.00 | 0.25 |
| Se | 1 | 2.268 | 14.367 | 41.001 | 78.691 | 143 | 1.08 | 0.27 |
| Se | 1 | 2.650 | 14.907 | 40.899 | 78.629 | 135 | 1.03 | 0.26 |
| Se | 1 | 2.258 | 14.471 | 41.043 | 78.714 | 146 | 1.10 | 0.28 |
| Se | 1 | 2.286 | 13.953 | 41.118 | 78.759 | 152 | 1.13 | 0.29 |
| Se | 1 | 2.269 | 14.853 | 41.087 | 78.734 | 148 | 1.12 | 0.28 |
| Se | 1 | 2.283 | 13.810 | 41.115 | 78.758 | 152 | 1.13 | 0.29 |
| Se | 1 | 2.263 | 14.921 | 41.077 | 78.728 | 148 | 1.11 | 0.28 |
| Se | 1 | 2.292 | 13.590 | 41.027 | 78.712 | 146 | 1.09 | 0.28 |
| Se | 1 | 2.272 | 14.239 | 40.959 | 78.669 | 140 | 1.05 | 0.27 |
| Se | 1 | 2.263 | 14.343 | 41.005 | 78.694 | 144 | 1.08 | 0.28 |
| Se | 1 | 2.641 | 14.846 | 40.885 | 78.622 | 134 | 1.02 | 0.26 |
| Se | 1 | 2.647 | 14.781 | 40.864 | 78.611 | 133 | 1.01 | 0.26 |
| Se | 1 | 2.278 | 14.370 | 41.223 | 78.814 | 159 | 1.18 | 0.30 |
| Zr | 1 | 2.650 | 15.991 | 41.330 | 78.851 | 188 | 1.07 | 0.27 |
| Zr | 1 | 2.645 | 16.275 | 41.407 | 78.891 | 194 | 1.10 | 0.28 |
| Zr | 1 | 2.647 | 16.020 | 41.340 | 78.857 | 189 | 1.07 | 0.27 |
| Zr | 1 | 2.641 | 16.192 | 41.381 | 78.878 | 192 | 1.09 | 0.28 |

### Limits

The motion is harmonic, so the peaks are symmetric. These values have no error bar of their own. No separate long-range electric term is added to the phonons, so the splitting of longitudinal from transverse optical modes is missing at Γ and rough near it.

## Optical properties of Zr2Si3Se9O in polymorph S4

It is one ordered structure, in space group Cm.

#### Set-up

The cell has 30 atoms, and these vectors in Å, which fix the axes x, y and z and all fractional coordinates: a₁ = (3.5825, -0.0016, 0.0009); a₂ = (-1.7883, 14.7912, 0.0222); a₃ = (-0.0037, -3.2239, 14.9313). The ground state is that of r²SCAN+rVV10 in VASP, at 600 eV on a 5×2×1 mesh, with 192 valence electrons.

```
       N       E                     dE             d eps       ncg     rms          rms(c)
DAV:   1    -0.449928483012E+03   -0.44993E+03   -0.88082E+00  1912   0.114E+01    0.470E+00
DAV:   2    -0.449636799531E+03    0.29168E+00   -0.64369E-01  1944   0.388E+00    0.288E+00
DAV:   3    -0.449640268212E+03   -0.34687E-02   -0.36024E-01  2064   0.183E+00    0.116E+00
DAV:   4    -0.449639346401E+03    0.92181E-03   -0.44262E-02  2264   0.107E+00    0.305E-01
DAV:   5    -0.449639156833E+03    0.18957E-03   -0.95933E-03  1952   0.326E-01    0.112E-01
DAV:   6    -0.449638971260E+03    0.18557E-03   -0.15245E-03  2200   0.176E-01    0.475E-02
DAV:   7    -0.449638986027E+03   -0.14767E-04   -0.40788E-04  2224   0.791E-02    0.247E-02
DAV:   8    -0.449638985294E+03    0.73261E-06   -0.60980E-05  1656   0.483E-02
   1 F= -.44963899E+03 E0= -.44963899E+03  d E =-.242020E-18
```

Its density was then held while many empty bands were found on other meshes. ε₂ is the sum of the squared dipoles of all the vertical transitions at each energy, broadened by Gaussians of 0.1 eV, since tetrahedra need too much memory in so large a cell. This treats electrons and holes as independent, so it has no excitons, no local fields and no transitions that need a phonon. These are the optical run's main settings.

```
ENCUT = 600
NBANDS = 322
ISMEAR = 0
SIGMA = 0.1
METAGGA = R2SCAN
LUSE_VDW = True
BPARAM = 11.95
CPARAM = 0.0093
ICHARG = 11
LOPTICS = True
OMEGAMAX = 120
NEDOS = 12001
CSHIFT = 1e-06
```

#### Convergence

Both meshes are moved off Γ by half a step, along each axis that has more than one point. A point that lies right on a light band's edge gives that edge too much weight. Here the edge isn't at Γ, so the mesh whose least direct gap is nearer the true one may overshoot, and the other fall short.

On the 9×2×2 mesh VASP's real part begins with the static tensor:

```
  frequency dependent      REAL DIELECTRIC FUNCTION (independent particle, no local field effects) density-density
     E(ev)        X           Y           Z
    0.000000    8.385619    5.749590    7.599647
```

On the 12×3×3 mesh VASP's real part begins with the static tensor:

```
  frequency dependent      REAL DIELECTRIC FUNCTION (independent particle, no local field effects) density-density
     E(ev)        X           Y           Z
    0.000000    9.014433    5.748766    7.614721
```

| Mesh | Distinct points | Bands | Complete to (eV) | Least direct gap (eV) | ε₁(0) along x | Along y | Along z | Mean |
| --- | --- | --- | --- | --- | --- | --- | --- | --- |
| 9×2×2 | 18 | 336 | 22.83 | 0.996 | 8.380 | 5.748 | 7.597 | 7.242 |
| 12×3×3 | 54 | 336 | 22.7 | 0.850 | 9.005 | 5.748 | 7.612 | 7.455 |

A run is complete up to its top band's lowest level, measured from the valence top. VASP rounds the number of bands up to suit its processors, so two meshes can have unlike numbers. The finer mesh is the one used from here on. As a check, the static limit was also summed directly from the dipoles at the mesh's points, as ε = 1 + (8π e²/V) Σ w r²/ΔE, where r² is the squared dipole as a mean over x, y and z, with e² = 14.400 eV Å, V = 791.42 Å³ and w each point's weight with its spins. That gives 7.455, against 7.459 from VASP. Up to 20 eV, where both runs are complete, this sum is 7.180 on the coarser mesh and 7.393 on the finer. The table shows how this sum and the oscillator strengths build up with the transitions' energy.

| Up to (eV) | ε₁(0) so far | Electrons' worth of strength |
| --- | --- | --- |
| 1 | 1.107 | 0.05 |
| 2 | 1.743 | 0.84 |
| 3 | 2.404 | 3.36 |
| 4 | 3.112 | 8.46 |
| 5 | 4.232 | 21.57 |
| 6 | 5.163 | 37.61 |
| 7 | 5.794 | 52.79 |
| 8 | 6.240 | 67.09 |
| 10 | 6.807 | 93.10 |
| 12 | 7.118 | 114.25 |
| 14 | 7.266 | 128.37 |
| 16 | 7.336 | 137.39 |
| 18 | 7.373 | 143.35 |
| 20 | 7.393 | 147.54 |
| 22 | 7.406 | 150.78 |
| 24 | 7.414 | 153.28 |
| 26 | 7.419 | 154.85 |
| 28 | 7.421 | 155.66 |
| 30 | 7.426 | 158.16 |
| all | 7.455 | 176.97 |

A complete set of bands would give about the cell's 192 electrons, so 15 are missing, all in transitions above 22.7 eV. One electron's strength at the energy ΔE adds (4π e² ħ²/mV)/ΔE² = 1.74 eV²/ΔE² to the static permittivity. So the permittivity here is too low, by at most 15 × 1.74/22.7² = 0.05, and by less as far as those transitions lie higher.

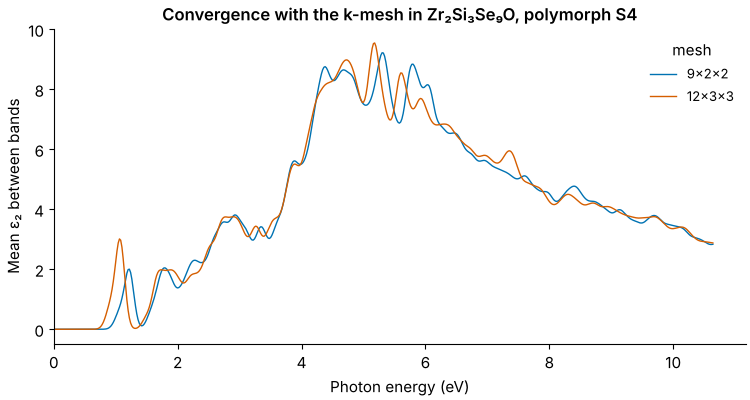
The mean ε₂ of transitions between bands on each k-mesh, as calculated, with no shift and no further smoothing.

#### The gap

The band edges were sought on the finer mesh and in a further run at the held density, at Γ and at the band edges' own points. These are VASP's levels in eV round the gap, where the edges and the least direct gap lie.

```
 k-point     2 :       0.0000    0.0000    0.0000
  band No.  band energies     occupation
     95       2.7860      2.00000
     96       2.8414      2.00000
     97       3.5205      0.00000
     98       3.5382      0.00000
 k-point     3 :       0.0000   -0.5000    0.5000
  band No.  band energies     occupation
     95       2.7828      2.00000
     96       2.8410      2.00000
     97       3.4835      0.00000
     98       3.5639      0.00000
```

So r²SCAN+rVV10 has the valence top at Γ and the conduction bottom at (0, -0.5, 0.5), and its gap is 3.4835 − 2.8414 = 0.642 eV. The least direct gap is 0.642 eV, at (0, -0.5, 0.5).

A semilocal functional tends to make gaps too narrow, so the levels were calculated again in the hybrid HSE06. A gap needs fewer k-points than a spectrum does. It was run at 500 eV on a 6×2×2 mesh, with the band edges' own points added at no weight where the mesh lacks them. r²SCAN was run first with the same settings and no rVV10, to give the starting orbitals and a gap to compare with.

```
 k-point     1 :       0.0000    0.0000    0.0000
  band No.  band energies     occupation
     95       2.7897      2.00000
     96       2.8440      2.00000
     97       3.5464      0.00000
     98       3.5657      0.00000
 k-point    13 :       0.0000    0.5000    0.5000
  band No.  band energies     occupation
     95       2.7866      2.00000
     96       2.8437      2.00000
     97       3.5110      0.00000
     98       3.5907      0.00000
```

Its gap is 3.5110 − 2.8440 = 0.667 eV, and its least direct gap among these few points 0.667 eV. The hybrid then took these settings and cycles.

```
ENCUT = 500
NBANDS = 120
GGA = PE
LHFCALC = True
HFSCREEN = 0.20787
PRECFOCK = Fast
```

```
       N       E                     dE             d eps       ncg     rms          rms(c)
DAV:   1    -0.211061267377E+03   -0.21106E+03   -0.82345E+00  4360   0.975E+00    0.269E+00
DAV:   2    -0.211142211757E+03   -0.80944E-01   -0.36853E-01  5656   0.205E+00    0.239E+00
DAV:   3    -0.211142236157E+03   -0.24401E-04   -0.29548E-02  5600   0.568E-01    0.188E+00
DAV:   4    -0.211142579740E+03   -0.34358E-03   -0.12608E-02  5032   0.324E-01    0.147E+00
DAV:   5    -0.211144817739E+03   -0.22380E-02   -0.71012E-03  5264   0.251E-01    0.114E+00
DAV:   6    -0.211147318658E+03   -0.25009E-02   -0.24762E-03  3768   0.157E-01    0.879E-01
DAV:   7    -0.211149215239E+03   -0.18966E-02   -0.12794E-03  2728   0.127E-01    0.680E-01
DAV:   8    -0.211150628170E+03   -0.14129E-02   -0.93073E-04  2736   0.139E-01    0.527E-01
DAV:   9    -0.211151715024E+03   -0.10869E-02   -0.77359E-04  2432   0.119E-01    0.411E-01
DAV:  10    -0.211152332698E+03   -0.61767E-03   -0.43744E-04  2432   0.107E-01    0.319E-01
DAV:  11    -0.211152624027E+03   -0.29133E-03   -0.21590E-04  2304   0.784E-02
   1 F= -.21115262E+03 E0= -.21115262E+03  d E =-.176838E-11
```

These are its levels at every point that was run.

```
 k-point     1 :       0.0000    0.0000    0.0000
  band No.  band energies     occupation
     95       2.5666      2.00000
     96       2.6191      2.00000
     97       3.7119      0.00000
     98       3.7303      0.00000
 k-point     2 :       0.1667    0.0000    0.0000
  band No.  band energies     occupation
     95       1.7113      2.00000
     96       1.7880      2.00000
     97       4.4144      0.00000
     98       4.4765      0.00000
 k-point     3 :       0.3333    0.0000    0.0000
  band No.  band energies     occupation
     95       1.5047      2.00000
     96       1.6664      2.00000
     97       4.4384      0.00000
     98       4.4980      0.00000
 k-point     4 :       0.5000    0.0000    0.0000
  band No.  band energies     occupation
     95       1.3104      2.00000
     96       1.3826      2.00000
     97       4.3325      0.00000
     98       4.3481      0.00000
 k-point     5 :       0.0000    0.5000    0.0000
  band No.  band energies     occupation
     95       2.5668      2.00000
     96       2.6191      2.00000
     97       3.6911      0.00000
     98       3.7357      0.00000
 k-point     6 :       0.1667    0.5000    0.0000
  band No.  band energies     occupation
     95       1.7295      2.00000
     96       1.7600      2.00000
     97       4.4173      0.00000
     98       4.4783      0.00000
 k-point     7 :       0.3333    0.5000    0.0000
  band No.  band energies     occupation
     95       1.5148      2.00000
     96       1.6718      2.00000
     97       4.4329      0.00000
     98       4.5044      0.00000
 k-point     8 :       0.5000    0.5000    0.0000
  band No.  band energies     occupation
     95       1.3104      2.00000
     96       1.3822      2.00000
     97       4.3322      0.00000
     98       4.3479      0.00000
 k-point     9 :       0.0000    0.0000    0.5000
  band No.  band energies     occupation
     95       2.5637      2.00000
     96       2.6186      2.00000
     97       3.6797      0.00000
     98       3.7461      0.00000
 k-point    10 :       0.1667    0.0000    0.5000
  band No.  band energies     occupation
     95       1.7051      2.00000
     96       1.7565      2.00000
     97       4.4107      0.00000
     98       4.4694      0.00000
 k-point    11 :       0.3333    0.0000    0.5000
  band No.  band energies     occupation
     95       1.5200      2.00000
     96       1.6653      2.00000
     97       4.4223      0.00000
     98       4.5282      0.00000
 k-point    12 :       0.5000    0.0000    0.5000
  band No.  band energies     occupation
     95       1.3059      2.00000
     96       1.3639      2.00000
     97       4.3438      0.00000
     98       4.3489      0.00000
 k-point    13 :       0.0000    0.5000    0.5000
  band No.  band energies     occupation
     95       2.5636      2.00000
     96       2.6188      2.00000
     97       3.6709      0.00000
     98       3.7568      0.00000
 k-point    14 :       0.1667    0.5000    0.5000
  band No.  band energies     occupation
     95       1.7201      2.00000
     96       1.7496      2.00000
     97       4.4124      0.00000
     98       4.4732      0.00000
 k-point    15 :       0.3333    0.5000    0.5000
  band No.  band energies     occupation
     95       1.5228      2.00000
     96       1.6771      2.00000
     97       4.4318      0.00000
     98       4.5057      0.00000
 k-point    16 :       0.5000    0.5000    0.5000
  band No.  band energies     occupation
     95       1.3061      2.00000
     96       1.3634      2.00000
     97       4.3433      0.00000
     98       4.3491      0.00000
```

The valence top lies at Γ and the conduction bottom at (0, 0.5, 0.5), so the gap is 3.6709 − 2.6191 = 1.052 eV. Among these points the least direct gap is 1.052 eV, at (0, 0.5, 0.5). At the same settings the hybrid thus changes the gap by +0.385 eV. Those settings, with no rVV10, a lower cutoff and fewer points, take the gap from r²SCAN+rVV10's 0.642 to 0.667 eV, which no error bar here covers. Against the gap of the spectrum's own bands, HSE06's lies 1.0518 − 0.6421 = 0.4097 eV higher. Moving all their empty levels up by that puts their least direct gap at 0.642 + 0.410 = 1.05 eV.

For an error bar both were run again on a 4×1×1 mesh. First r²SCAN, then HSE06:

```
 k-point     1 :       0.0000    0.0000    0.0000
  band No.  band energies     occupation
     95       2.7967      2.00000
     96       2.8532      2.00000
     97       3.5484      0.00000
     98       3.5677      0.00000
 k-point     4 :       0.0000   -0.5000    0.5000
  band No.  band energies     occupation
     95       2.7935      2.00000
     96       2.8529      2.00000
     97       3.5127      0.00000
     98       3.5925      0.00000
```

```
 k-point     1 :       0.0000    0.0000    0.0000
  band No.  band energies     occupation
     95       2.5579      2.00000
     96       2.6120      2.00000
     97       3.7251      0.00000
     98       3.7431      0.00000
 k-point     4 :       0.0000   -0.5000    0.5000
  band No.  band energies     occupation
     95       2.5551      2.00000
     96       2.6118      2.00000
     97       3.6825      0.00000
     98       3.7690      0.00000
```

Here the gaps are 3.5127 − 2.8532 = 0.659 eV and 3.6825 − 2.6120 = 1.071 eV, so the hybrid's change is +0.411 eV. HSE06's gaps on the two meshes differ by |1.0518 − 1.0705| = 0.0187 eV.

Heavy atoms' orbitals make up part of the band edges, so r²SCAN was also run with spinors and spin–orbit coupling, self-consistently on a 3×1×1 mesh with the band edges' own points added. These are the edges without the coupling, and then with it, where each level holds one electron.

```
 k-point     1 :       0.0000    0.0000    0.0000
  band No.  band energies     occupation
     95       2.8071      2.00000
     96       2.8602      2.00000
     97       3.5571      0.00000
     98       3.5693      0.00000
 k-point     3 :       0.0000   -0.5000    0.5000
  band No.  band energies     occupation
     95       2.8038      2.00000
     96       2.8598      2.00000
     97       3.5181      0.00000
     98       3.5981      0.00000
```

```
 k-point     1 :       0.0000    0.0000    0.0000
  band No.  band energies     occupation
    189       2.8265      1.00000
    190       2.8265      1.00000
    191       2.8800      1.00000
    192       2.8801      1.00000
    193       3.5593      0.00000
    194       3.5593      0.00000
    195       3.5757      0.00000
    196       3.5757      0.00000
 k-point     4 :       0.0000   -0.5000    0.5000
  band No.  band energies     occupation
    189       2.8198      1.00000
    190       2.8198      1.00000
    191       2.8762      1.00000
    192       2.8762      1.00000
    193       3.5226      0.00000
    194       3.5226      0.00000
    195       3.6025      0.00000
    196       3.6025      0.00000
```

The gap goes from 3.5181 − 2.8602 = 0.658 eV to 3.5226 − 2.8801 = 0.643 eV, a change of -0.015 eV. Added to HSE06's gap, that gives 1.04 eV. The spectrum below leaves the coupling out.

#### Which transitions are allowed

A transition's oscillator strength along an axis is f = ΔE |r|² / (ħ²/2m), with r the dipole between its two states, read from VASP's file WAVEDER. It is added up over degenerate levels, for one spin. ħ²/2m is 3.810 eV Å². Here and below, physical constants are CODATA's. V1 is the highest filled band and C1 the lowest empty one. Here a transition counts as allowed if f reaches 0.05 along some axis, as forbidden if it stays under 0.001, and as weak in between. These are the lowest at the points of the further run, among those from at most the 11 highest filled bands to at most the 7 lowest empty ones, with r²SCAN+rVV10's own energies.

At (0.042, 0.5, 0.5):

| ΔE (eV) | From | To | r² along x, y, z (Å²) | f along x | f along y | f along z | Kind |
| --- | --- | --- | --- | --- | --- | --- | --- |
| 0.851 | V1 (Se p 88%) | C1 (Zr d 59% and Se p 25%) | 0.1911, 0.0199, 0.0107 | 0.0427 | 0.0044 | 0.0024 | weak |
| 0.906 | V2 (Se p 88%) | C1 (Zr d 59% and Se p 25%) | 0.3541, 0.0264, 0.0171 | 0.0842 | 0.0063 | 0.0041 | allowed |
| 0.928 | V1 (Se p 88%) | C2 (Zr d 59% and Se p 26%) | 0.1455, 0.0081, 0.0140 | 0.0354 | 0.0020 | 0.0034 | weak |
| 0.983 | V2 (Se p 88%) | C2 (Zr d 59% and Se p 26%) | 0.7926, 0.0013, 0.0023 | 0.2046 | 0.0003 | 0.0006 | allowed |
| 1.037 | V1 (Se p 88%) | C3 (Zr d 61% and Se p 22%) | 0.0051, 0.0002, 0.0040 | 0.0014 | 0.0001 | 0.0011 | weak |
| 1.073 | V1 (Se p 88%) | C4 (Zr d 61% and Se p 23%) | 4.0519, 0.0001, 0.0051 | 1.1407 | 0.0000 | 0.0014 | allowed |
| 1.092 | V2 (Se p 88%) | C3 (Zr d 61% and Se p 22%) | 3.2024, 0.0026, 0.0093 | 0.9181 | 0.0007 | 0.0027 | allowed |
| 1.128 | V2 (Se p 88%) | C4 (Zr d 61% and Se p 23%) | 0.0048, 0.0001, 0.0149 | 0.0014 | 0.0000 | 0.0044 | weak |
| 1.571 | V3 (Se p 88%) | C1 (Zr d 59% and Se p 25%) | 0.0020, 0.0187, 0.0328 | 0.0008 | 0.0077 | 0.0135 | weak |
| 1.639 | V4 (Se p 87%) | C1 (Zr d 59% and Se p 25%) | 0.0263, 0.0389, 0.1899 | 0.0113 | 0.0167 | 0.0817 | allowed |
| 1.648 | V3 (Se p 88%) | C2 (Zr d 59% and Se p 26%) | 1.1202, 0.0189, 0.0141 | 0.4846 | 0.0082 | 0.0061 | allowed |
| 1.665 | V5 (Se p 92%) | C1 (Zr d 59% and Se p 25%) | 2.2436, 0.0097, 0.0456 | 0.9805 | 0.0042 | 0.0199 | allowed |

At Γ:

| ΔE (eV) | From | To | r² along x, y, z (Å²) | f along x | f along y | f along z | Kind |
| --- | --- | --- | --- | --- | --- | --- | --- |
| 0.679 | V1 (Se p 93%) | C1 (Zr d 59% and Se p 23%) | 0.0777, 0.0000, 0.0000 | 0.0139 | 0.0000 | 0.0000 | weak |
| 0.697 | V1 (Se p 93%) | C2 (Zr d 59% and Se p 24%) | 3.8088, 0.0000, 0.0000 | 0.6966 | 0.0000 | 0.0000 | allowed |
| 0.735 | V2 (Se p 93%) | C1 (Zr d 59% and Se p 23%) | 6.1841, 0.0000, 0.0000 | 1.1922 | 0.0000 | 0.0000 | allowed |
| 0.752 | V2 (Se p 93%) | C2 (Zr d 59% and Se p 24%) | 0.0335, 0.0000, 0.0000 | 0.0066 | 0.0000 | 0.0000 | weak |
| 0.791 | V1 (Se p 93%) | C3 (Zr d 63% and Se p 18%) | 0.1271, 0.0000, 0.0000 | 0.0264 | 0.0000 | 0.0000 | weak |
| 0.819 | V1 (Se p 93%) | C4 (Zr d 64% and Se p 16%) | 10.0594, 0.0000, 0.0000 | 2.1634 | 0.0000 | 0.0000 | allowed |
| 0.847 | V2 (Se p 93%) | C3 (Zr d 63% and Se p 18%) | 6.6931, 0.0000, 0.0000 | 1.4876 | 0.0000 | 0.0000 | allowed |
| 0.875 | V2 (Se p 93%) | C4 (Zr d 64% and Se p 16%) | 0.5899, 0.0000, 0.0000 | 0.1354 | 0.0000 | 0.0000 | allowed |
| 1.390 | V3 (Se p 88%) | C1 (Zr d 59% and Se p 23%) | 0.0000, 0.1979, 0.7981 | 0.0000 | 0.0722 | 0.2911 | allowed |
| 1.407 | V3 (Se p 88%) | C2 (Zr d 59% and Se p 24%) | 0.0000, 0.0682, 0.7683 | 0.0000 | 0.0252 | 0.2838 | allowed |
| 1.502 | V3 (Se p 88%) | C3 (Zr d 63% and Se p 18%) | 0.0000, 0.1252, 0.4656 | 0.0000 | 0.0493 | 0.1836 | allowed |
| 1.530 | V3 (Se p 88%) | C4 (Zr d 64% and Se p 16%) | 0.0000, 0.1912, 0.6248 | 0.0000 | 0.0768 | 0.2509 | allowed |

At (0, -0.5, 0.5):

| ΔE (eV) | From | To | r² along x, y, z (Å²) | f along x | f along y | f along z | Kind |
| --- | --- | --- | --- | --- | --- | --- | --- |
| 0.642 | V1 (Se p 93%) | C1 (Zr d 59% and Se p 22%) | 0.9001, 0.0000, 0.0000 | 0.1518 | 0.0000 | 0.0000 | allowed |
| 0.701 | V2 (Se p 92%) | C1 (Zr d 59% and Se p 22%) | 1.4102, 0.0000, 0.0000 | 0.2594 | 0.0000 | 0.0000 | allowed |
| 0.723 | V1 (Se p 93%) | C2 (Zr d 60% and Se p 24%) | 0.3338, 0.0000, 0.0000 | 0.0633 | 0.0000 | 0.0000 | allowed |
| 0.781 | V2 (Se p 92%) | C2 (Zr d 60% and Se p 24%) | 3.1886, 0.0000, 0.0000 | 0.6537 | 0.0000 | 0.0000 | allowed |
| 0.811 | V1 (Se p 93%) | C3 (Zr d 63% and Se p 17%) | 0.0009, 0.0000, 0.0000 | 0.0002 | 0.0000 | 0.0000 | forbidden |
| 0.850 | V1 (Se p 93%) | C4 (Zr d 64% and Se p 18%) | 13.1666, 0.0000, 0.0000 | 2.9361 | 0.0000 | 0.0000 | allowed |
| 0.869 | V2 (Se p 92%) | C3 (Zr d 63% and Se p 17%) | 9.6939, 0.0000, 0.0000 | 2.2113 | 0.0000 | 0.0000 | allowed |
| 0.908 | V2 (Se p 92%) | C4 (Zr d 64% and Se p 18%) | 0.0013, 0.0000, 0.0000 | 0.0003 | 0.0000 | 0.0000 | forbidden |
| 1.568 | V3 (Se p 96%) | C1 (Zr d 59% and Se p 22%) | 2.6696, 0.0001, 0.0004 | 1.0987 | 0.0000 | 0.0002 | allowed |
| 1.575 | V4 (Se p 87%) | C1 (Zr d 59% and Se p 22%) | 0.0028, 0.0802, 0.2494 | 0.0012 | 0.0331 | 0.1031 | allowed |
| 1.606 | V5 (Se p 96%) | C1 (Zr d 59% and Se p 22%) | 0.9665, 0.0000, 0.0000 | 0.4074 | 0.0000 | 0.0000 | allowed |
| 1.633 | V6 (Se p 83%) | C1 (Zr d 59% and Se p 22%) | 0.0003, 0.0045, 0.0425 | 0.0001 | 0.0019 | 0.0182 | weak |

The lowest transition, at (0, -0.5, 0.5), goes from Se p 93% to Zr d 59% and Se p 22%. It is allowed, with f = 0.152 along x.

#### The spectrum

These are rows of VASP's imaginary part, every 0.1 eV and then every 0.5, on the 12×3×3 mesh, from just under the gap, before any shift.

```
  frequency dependent IMAGINARY DIELECTRIC FUNCTION (independent particle, no local field effects) density-density
     E(ev)      X         Y         Z
    0.400000    0.000000    0.000000    0.000000
    0.500000    0.000001    0.000000    0.000000
    0.600000    0.000515    0.000031    0.000018
    0.700000    0.042624    0.002227    0.001547
    0.800000    0.660548    0.027879    0.025186
    0.900000    2.633156    0.069309    0.078328
    1.000000    6.771106    0.040408    0.061019
    1.100000    8.126636    0.012128    0.038598
    1.200000    1.808734    0.002746    0.011443
    1.300000    0.069322    0.005100    0.025273
    1.400000    0.098932    0.063193    0.326138
    1.500000    0.599641    0.156569    0.787652
    1.600000    2.209131    0.301444    1.153142
    1.700000    3.949157    0.374778    1.528032
    1.800000    3.582780    0.465595    1.934274
    1.900000    3.027171    0.632013    2.252755
    2.000000    2.774432    0.574672    1.939323
    2.100000    2.130530    0.658187    1.848840
    2.200000    2.084175    0.994060    2.208061
    2.300000    2.001780    1.336082    2.266579
    2.400000    1.888534    1.302679    3.271946
    2.500000    2.578753    1.214037    4.345315
    2.600000    2.611601    1.584178    4.917983
    2.700000    2.400126    2.047852    6.382547
    2.800000    2.583690    2.368455    6.203299
    2.900000    2.869418    2.786125    5.565480
    3.000000    2.766170    2.941446    4.957045
    3.100000    2.507721    2.695536    4.270281
    3.200000    3.143946    2.548389    4.114456
    3.300000    3.420533    2.493382    4.158791
    3.400000    3.169991    2.298674    3.839708
    3.500000    4.602661    2.247759    3.664134
    3.600000    5.251079    2.252448    3.673725
    3.700000    5.919017    2.340646    4.193234
    3.800000    7.360794    2.529020    5.470514
    3.900000    7.754613    2.568126    6.217625
    4.000000    7.523615    2.589989    6.567964
    4.100000    8.541419    2.837457    7.876109
    4.200000   10.444928    3.089814    8.573661
    4.300000   10.089134    3.909474    9.737811
    4.400000    8.962580    5.376612   10.201772
    4.500000   10.082739    5.813772    8.920232
    4.600000   12.299958    5.510014    8.105272
    4.700000   13.224788    5.570540    8.101932
    4.800000   12.337821    5.679951    8.375261
    4.900000   10.294833    5.942737    8.082440
    5.000000    9.485459    5.821726    7.357779
    5.100000   13.271431    5.717443    7.208736
    5.200000   15.406978    5.500733    7.466360
    5.300000   11.531440    5.119930    7.421213
    5.400000    8.897086    5.113281    7.147050
    5.500000    9.900364    5.082020    7.358315
    5.600000   13.440524    5.147838    7.017366
    5.700000   11.292001    5.690583    6.642432
    5.800000    8.244485    6.350769    7.447678
    5.900000    8.317013    6.600737    8.125718
    6.000000    7.468429    6.637538    8.147483
    6.100000    6.014583    6.588375    8.171416
    6.200000    5.620113    6.609648    8.212164
    6.300000    5.493451    6.765123    8.267498
    6.400000    5.730972    6.548757    7.980124
    6.500000    5.757948    6.020468    7.653224
    6.600000    5.291790    5.680308    7.710511
    6.700000    4.799005    5.367308    8.024704
    6.800000    4.444493    5.087577    7.979935
    6.900000    4.525631    5.119851    7.680399
    7.000000    4.719126    5.233393    7.368129
    7.100000    4.774702    5.241639    6.732627
    7.200000    5.347016    5.250360    6.130391
    7.300000    6.373861    5.385150    5.851593
    7.400000    6.555962    5.289351    5.746636
    7.500000    5.353340    4.936682    5.674647
    7.600000    4.258817    4.841401    5.704831
    7.700000    4.200882    4.809714    5.503902
    7.800000    4.286160    4.679196    5.329177
    7.900000    4.084793    4.589796    5.069386
    8.000000    3.500591    4.519086    4.726465
    8.100000    3.316079    4.692776    4.498247
    8.200000    3.339132    5.001517    4.712544
    8.300000    3.364583    5.200739    4.932698
    8.400000    3.448829    5.015774    4.725264
    8.500000    3.441274    4.809784    4.406827
    8.600000    3.410758    4.739182    4.300038
    8.700000    3.379714    4.993784    4.253287
    8.800000    3.247662    5.074640    4.036012
    8.900000    3.318191    5.127595    3.827060
    9.000000    3.547400    5.121699    3.506894
    9.100000    3.474408    4.982421    3.353627
    9.200000    3.156238    4.979796    3.355700
    9.300000    3.183772    4.917300    3.197328
    9.400000    3.235195    4.822641    3.067797
    9.500000    3.295028    4.757578    3.096244
    9.600000    3.244974    4.870975    3.065217
    9.700000    3.349625    4.936826    2.979413
    9.800000    3.424881    4.584498    2.894337
    9.900000    3.197161    4.339713    2.744510
   10.000000    3.030141    4.313879    2.722097
   10.100000    2.891574    4.551701    2.757246
   10.200000    2.757159    4.676596    2.638956
   10.300000    2.694438    4.239139    2.501507
   10.400000    2.528333    3.859893    2.503282
   10.500000    2.385968    3.759994    2.615791
   10.600000    2.393531    3.739486    2.557918
   11.000000    2.390104    3.196571    2.341350
   11.500000    2.135490    2.860907    1.922060
   12.000000    1.613779    2.658855    1.589866
   12.500000    1.379996    2.261279    1.438417
   13.000000    1.326856    1.965957    1.361951
   13.500000    1.118886    1.500605    1.177690
   14.000000    0.982620    1.152821    0.965072
   14.500000    0.940053    0.982481    0.870879
   15.000000    0.865379    0.835293    0.784491
   15.500000    0.801229    0.672792    0.711748
   16.000000    0.654553    0.575294    0.662568
   16.500000    0.574809    0.525657    0.538291
   17.000000    0.491224    0.469227    0.469350
   17.500000    0.433416    0.410400    0.413493
   18.000000    0.366355    0.365321    0.369467
   18.500000    0.337310    0.327691    0.341036
   19.000000    0.303664    0.288849    0.305805
   19.500000    0.259602    0.254447    0.277628
   20.000000    0.241594    0.239438    0.266928
   20.500000    0.227701    0.217959    0.249404
   21.000000    0.204043    0.208097    0.223462
   21.500000    0.180066    0.192142    0.201169
   22.000000    0.172718    0.187314    0.183199
   22.500000    0.150446    0.171254    0.165975
```

Every transition under 30 eV was moved up by the 0.410 eV that brings the gap to HSE06's, with its dipole kept, and ε₁ was found again. That takes the mean static permittivity from 7.45 to 6.85, with principal values from 5.29 to 8.08.

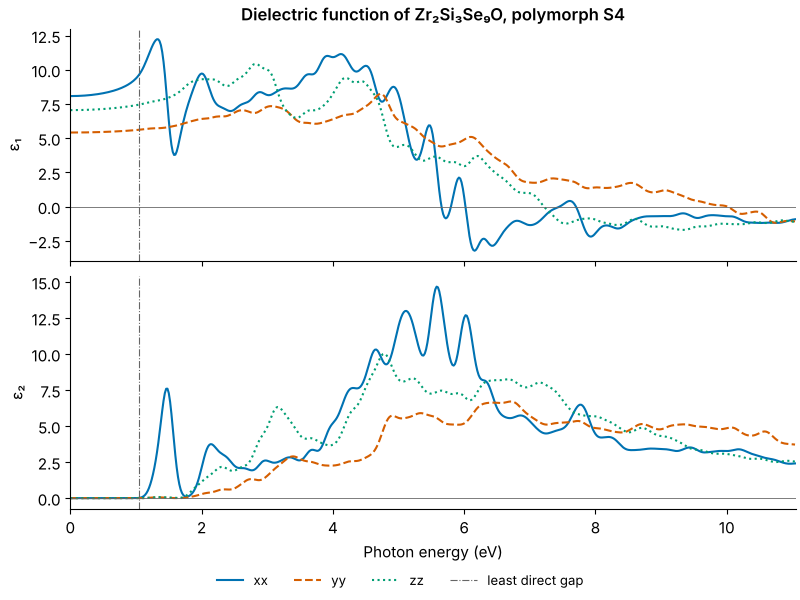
The real (top) and imaginary (bottom) diagonal parts of the dielectric tensor from independent transitions in r²SCAN+rVV10, moved up by 0.41 eV to HSE06's gap, smoothed by 0.05 eV.

The table gives the tensor that results, in the axes above, each value as a mean over 0.02 eV. The complex index is n + ik = √ε, the absorption coefficient is α = 4πk/λ, and the reflectance face on is |(√ε − 1)/(√ε + 1)|². In the table n, k and α are those of the mean of the tensor's diagonal, and R is the mean over its three principal polarisations.

| Energy (eV) | ε₁ xx | ε₁ yy | ε₁ zz | ε₁ yz | ε₂ xx | ε₂ yy | ε₂ zz | ε₂ yz | n | k | α (1/µm) | R (%) |
| --- | --- | --- | --- | --- | --- | --- | --- | --- | --- | --- | --- | --- |
| 0.0 | 8.08 | 5.41 | 7.05 | -0.47 | 0.00 | 0.00 | 0.00 | 0.00 | 2.617 | 0.000 | 0.00 | 19.8 |
| 0.1 | 8.08 | 5.42 | 7.05 | -0.48 | 0.00 | 0.00 | 0.00 | 0.00 | 2.617 | 0.000 | 0.00 | 19.8 |
| 0.2 | 8.11 | 5.42 | 7.06 | -0.48 | 0.00 | 0.00 | 0.00 | 0.00 | 2.620 | 0.000 | 0.00 | 19.8 |
| 0.3 | 8.15 | 5.43 | 7.08 | -0.48 | 0.00 | 0.00 | 0.00 | 0.00 | 2.624 | 0.000 | 0.00 | 19.9 |
| 0.4 | 8.20 | 5.44 | 7.10 | -0.48 | 0.00 | 0.00 | 0.00 | 0.00 | 2.630 | 0.000 | 0.00 | 19.9 |
| 0.5 | 8.28 | 5.45 | 7.13 | -0.49 | 0.00 | 0.00 | 0.00 | 0.00 | 2.637 | 0.000 | 0.00 | 20.0 |
| 0.6 | 8.39 | 5.47 | 7.17 | -0.49 | 0.00 | 0.00 | 0.00 | 0.00 | 2.647 | 0.000 | 0.00 | 20.2 |
| 0.7 | 8.52 | 5.49 | 7.21 | -0.50 | 0.00 | 0.00 | 0.00 | 0.00 | 2.660 | 0.000 | 0.00 | 20.3 |
| 0.8 | 8.71 | 5.52 | 7.27 | -0.51 | 0.00 | 0.00 | 0.00 | 0.00 | 2.677 | 0.000 | 0.00 | 20.5 |
| 0.9 | 8.96 | 5.55 | 7.33 | -0.52 | 0.00 | 0.00 | 0.00 | 0.00 | 2.698 | 0.000 | 0.00 | 20.8 |
| 1.0 | 9.33 | 5.59 | 7.41 | -0.53 | 0.00 | 0.00 | 0.00 | 0.00 | 2.728 | 0.000 | 0.00 | 21.1 |
| 1.1 | 9.98 | 5.64 | 7.50 | -0.53 | 0.03 | 0.00 | 0.00 | 0.00 | 2.776 | 0.002 | 0.02 | 21.7 |
| 1.2 | 11.19 | 5.70 | 7.62 | -0.54 | 0.55 | 0.02 | 0.02 | 0.02 | 2.859 | 0.035 | 0.42 | 22.6 |
| 1.3 | 12.28 | 5.73 | 7.72 | -0.58 | 2.38 | 0.07 | 0.07 | 0.06 | 2.932 | 0.144 | 1.89 | 23.5 |
| 1.4 | 12.17 | 5.74 | 7.80 | -0.65 | 6.16 | 0.05 | 0.06 | 0.04 | 2.949 | 0.354 | 5.03 | 24.4 |
| 1.5 | 5.76 | 5.81 | 7.96 | -0.69 | 8.49 | 0.01 | 0.04 | 0.01 | 2.609 | 0.546 | 8.30 | 24.3 |
| 1.6 | 3.12 | 5.91 | 8.18 | -0.74 | 2.38 | 0.00 | 0.01 | 0.00 | 2.401 | 0.166 | 2.70 | 18.0 |
| 1.7 | 5.89 | 6.03 | 8.52 | -0.82 | 0.12 | 0.00 | 0.02 | -0.01 | 2.610 | 0.009 | 0.15 | 19.6 |
| 1.8 | 7.60 | 6.18 | 9.01 | -0.96 | 0.07 | 0.05 | 0.26 | -0.10 | 2.757 | 0.023 | 0.42 | 21.6 |
| 1.9 | 8.96 | 6.31 | 9.20 | -0.98 | 0.52 | 0.15 | 0.76 | -0.28 | 2.857 | 0.083 | 1.61 | 22.9 |
| 2.0 | 10.01 | 6.43 | 9.34 | -0.98 | 2.05 | 0.29 | 1.13 | -0.46 | 2.938 | 0.197 | 3.98 | 24.1 |
| 2.1 | 8.94 | 6.43 | 9.27 | -0.81 | 3.88 | 0.38 | 1.52 | -0.59 | 2.885 | 0.334 | 7.10 | 24.1 |
| 2.2 | 7.50 | 6.57 | 9.33 | -0.72 | 3.59 | 0.44 | 1.86 | -0.63 | 2.815 | 0.349 | 7.78 | 23.4 |
| 2.3 | 7.28 | 6.59 | 8.98 | -0.54 | 3.06 | 0.63 | 2.25 | -0.62 | 2.783 | 0.356 | 8.29 | 22.9 |
| 2.4 | 6.98 | 6.61 | 8.73 | -0.51 | 2.83 | 0.58 | 1.99 | -0.46 | 2.747 | 0.328 | 7.98 | 22.4 |
| 2.5 | 7.03 | 6.88 | 9.16 | -0.68 | 2.17 | 0.64 | 1.83 | -0.41 | 2.787 | 0.277 | 7.03 | 22.6 |
| 2.6 | 7.51 | 7.08 | 9.45 | -0.73 | 2.08 | 0.97 | 2.19 | -0.65 | 2.847 | 0.307 | 8.09 | 23.4 |
| 2.7 | 7.57 | 6.99 | 9.83 | -0.56 | 2.04 | 1.31 | 2.25 | -0.72 | 2.870 | 0.325 | 8.89 | 23.7 |
| 2.8 | 8.10 | 6.78 | 10.56 | -0.43 | 1.85 | 1.32 | 3.14 | -0.69 | 2.934 | 0.358 | 10.16 | 24.5 |
| 2.9 | 8.47 | 7.02 | 10.20 | -0.43 | 2.49 | 1.20 | 4.28 | -0.47 | 2.960 | 0.449 | 13.21 | 25.3 |
| 3.0 | 8.07 | 7.34 | 10.07 | -0.85 | 2.65 | 1.53 | 4.77 | -0.51 | 2.957 | 0.504 | 15.34 | 25.5 |
| 3.1 | 8.27 | 7.34 | 9.42 | -0.87 | 2.41 | 2.00 | 6.24 | -1.16 | 2.950 | 0.602 | 18.90 | 26.0 |
| 3.2 | 8.57 | 7.23 | 7.67 | -0.28 | 2.57 | 2.34 | 6.32 | -1.36 | 2.872 | 0.651 | 21.12 | 25.9 |
| 3.3 | 8.67 | 7.01 | 6.91 | 0.03 | 2.84 | 2.76 | 5.65 | -1.15 | 2.823 | 0.664 | 22.22 | 25.4 |
| 3.4 | 8.57 | 6.49 | 6.50 | 0.20 | 2.80 | 2.95 | 5.05 | -1.09 | 2.759 | 0.653 | 22.50 | 24.6 |
| 3.5 | 9.04 | 6.13 | 6.50 | 0.52 | 2.51 | 2.71 | 4.29 | -0.69 | 2.748 | 0.577 | 20.47 | 23.9 |
| 3.6 | 9.78 | 6.14 | 7.04 | 0.15 | 3.05 | 2.54 | 4.08 | -0.36 | 2.825 | 0.570 | 20.81 | 24.4 |
| 3.7 | 9.52 | 6.05 | 7.00 | 0.08 | 3.47 | 2.51 | 4.20 | -0.61 | 2.809 | 0.604 | 22.64 | 24.4 |
| 3.8 | 10.31 | 6.07 | 7.15 | 0.27 | 3.14 | 2.32 | 3.86 | -0.51 | 2.854 | 0.544 | 20.95 | 24.5 |
| 3.9 | 11.18 | 6.22 | 7.53 | 0.31 | 4.43 | 2.26 | 3.68 | -0.31 | 2.942 | 0.587 | 23.22 | 25.5 |
| 4.0 | 10.79 | 6.38 | 8.21 | 0.13 | 5.24 | 2.25 | 3.65 | -0.06 | 2.975 | 0.624 | 25.30 | 26.0 |
| 4.1 | 11.23 | 6.58 | 9.08 | -0.13 | 5.82 | 2.32 | 4.11 | -0.18 | 3.067 | 0.666 | 27.67 | 27.3 |
| 4.2 | 10.94 | 6.73 | 9.55 | -0.09 | 7.27 | 2.51 | 5.33 | -0.31 | 3.119 | 0.807 | 34.37 | 28.6 |
| 4.3 | 9.92 | 6.74 | 9.02 | -0.02 | 7.74 | 2.58 | 6.20 | -0.30 | 3.061 | 0.899 | 39.19 | 28.8 |
| 4.4 | 9.86 | 7.01 | 9.17 | -0.03 | 7.50 | 2.58 | 6.49 | -0.27 | 3.080 | 0.897 | 39.99 | 29.1 |
| 4.5 | 10.44 | 7.31 | 9.08 | 0.09 | 8.40 | 2.82 | 7.78 | -0.25 | 3.154 | 1.003 | 45.76 | 30.6 |
| 4.6 | 9.77 | 7.70 | 8.37 | 0.16 | 10.25 | 3.05 | 8.51 | 0.08 | 3.153 | 1.153 | 53.75 | 31.9 |
| 4.7 | 7.60 | 8.30 | 7.75 | -0.27 | 10.26 | 3.80 | 9.60 | 0.54 | 3.085 | 1.278 | 60.88 | 32.9 |
| 4.8 | 7.78 | 8.10 | 5.75 | -1.17 | 9.01 | 5.25 | 10.23 | 0.10 | 3.008 | 1.357 | 66.02 | 33.2 |
| 4.9 | 8.93 | 6.83 | 4.34 | -0.81 | 9.89 | 5.84 | 9.07 | -0.79 | 2.945 | 1.404 | 69.71 | 32.9 |
| 5.0 | 8.40 | 6.26 | 4.36 | -0.41 | 12.09 | 5.51 | 8.12 | -0.57 | 2.916 | 1.470 | 74.50 | 32.9 |
| 5.1 | 6.15 | 6.08 | 4.58 | -0.54 | 13.20 | 5.56 | 8.07 | -0.61 | 2.843 | 1.573 | 81.33 | 33.4 |
| 5.2 | 3.86 | 5.87 | 4.24 | -0.43 | 12.52 | 5.65 | 8.37 | -0.72 | 2.707 | 1.634 | 86.11 | 33.7 |
| 5.3 | 3.15 | 5.53 | 3.46 | -0.34 | 10.49 | 5.92 | 8.14 | -0.77 | 2.567 | 1.594 | 85.64 | 32.7 |
| 5.4 | 5.11 | 4.99 | 3.32 | -0.26 | 9.44 | 5.85 | 7.41 | -0.74 | 2.575 | 1.469 | 80.42 | 30.9 |
| 5.5 | 6.58 | 4.77 | 3.62 | -0.23 | 12.88 | 5.71 | 7.19 | -0.80 | 2.732 | 1.573 | 87.70 | 32.4 |
| 5.6 | 1.75 | 4.40 | 3.68 | -0.03 | 15.48 | 5.55 | 7.43 | -0.80 | 2.580 | 1.838 | 104.34 | 34.7 |
| 5.7 | -1.28 | 4.41 | 3.28 | 0.06 | 11.84 | 5.16 | 7.46 | -0.62 | 2.298 | 1.774 | 102.47 | 34.3 |
| 5.8 | -0.20 | 4.56 | 3.25 | -0.02 | 9.05 | 5.11 | 7.16 | -0.41 | 2.246 | 1.583 | 93.04 | 31.9 |
| 5.9 | 2.56 | 4.63 | 3.23 | -0.24 | 9.52 | 5.09 | 7.33 | -0.33 | 2.405 | 1.520 | 90.92 | 30.8 |
| 6.0 | 1.05 | 4.90 | 2.83 | -0.42 | 13.27 | 5.13 | 7.09 | -0.40 | 2.440 | 1.740 | 105.83 | 33.6 |
| 6.1 | -3.22 | 5.16 | 3.33 | -0.66 | 11.72 | 5.62 | 6.65 | -0.44 | 2.230 | 1.792 | 110.81 | 35.5 |
| 6.2 | -3.14 | 4.89 | 3.83 | -1.00 | 8.42 | 6.30 | 7.35 | -0.87 | 2.174 | 1.693 | 106.36 | 35.8 |
| 6.3 | -2.04 | 4.30 | 3.31 | -0.75 | 8.25 | 6.58 | 8.07 | -1.49 | 2.204 | 1.732 | 110.58 | 35.2 |
| 6.4 | -3.02 | 3.86 | 2.79 | -0.33 | 7.65 | 6.63 | 8.15 | -1.70 | 2.096 | 1.784 | 115.74 | 36.5 |
| 6.5 | -2.62 | 3.47 | 2.35 | 0.14 | 6.11 | 6.61 | 8.19 | -1.69 | 2.015 | 1.730 | 113.97 | 36.0 |
| 6.6 | -1.79 | 3.20 | 2.06 | 0.31 | 5.65 | 6.59 | 8.20 | -1.48 | 2.008 | 1.696 | 113.46 | 34.8 |
| 6.7 | -1.27 | 2.83 | 1.58 | 0.45 | 5.50 | 6.74 | 8.27 | -1.43 | 1.996 | 1.714 | 116.38 | 34.4 |
| 6.8 | -0.96 | 2.15 | 1.08 | 0.57 | 5.70 | 6.60 | 8.01 | -1.34 | 1.945 | 1.740 | 119.91 | 34.2 |
| 6.9 | -1.20 | 1.81 | 0.99 | 0.69 | 5.76 | 6.06 | 7.66 | -1.23 | 1.878 | 1.729 | 120.95 | 34.1 |
| 7.0 | -1.40 | 1.76 | 1.01 | 0.72 | 5.35 | 5.71 | 7.71 | -1.07 | 1.834 | 1.705 | 120.97 | 33.9 |
| 7.1 | -1.25 | 1.73 | 0.75 | 0.59 | 4.85 | 5.40 | 8.00 | -1.10 | 1.804 | 1.686 | 121.33 | 33.4 |
| 7.2 | -0.83 | 1.84 | 0.04 | 0.85 | 4.47 | 5.12 | 8.01 | -1.26 | 1.764 | 1.662 | 121.26 | 32.5 |
| 7.3 | -0.33 | 2.07 | -0.38 | 1.09 | 4.51 | 5.11 | 7.70 | -1.04 | 1.766 | 1.634 | 120.86 | 31.8 |
| 7.4 | -0.11 | 2.04 | -0.90 | 1.13 | 4.69 | 5.22 | 7.41 | -0.82 | 1.751 | 1.649 | 123.71 | 32.1 |
| 7.5 | 0.10 | 1.99 | -1.25 | 1.05 | 4.77 | 5.24 | 6.79 | -0.68 | 1.716 | 1.632 | 124.07 | 32.0 |
| 7.6 | 0.51 | 1.89 | -1.23 | 1.06 | 5.26 | 5.25 | 6.18 | -0.68 | 1.728 | 1.610 | 124.02 | 31.7 |
| 7.7 | 0.15 | 1.80 | -1.00 | 1.12 | 6.27 | 5.36 | 5.87 | -0.54 | 1.755 | 1.662 | 129.72 | 32.9 |
| 7.8 | -1.23 | 1.42 | -0.89 | 1.02 | 6.63 | 5.31 | 5.75 | -0.49 | 1.684 | 1.752 | 138.48 | 34.8 |
| 7.9 | -2.33 | 1.31 | -0.85 | 1.13 | 5.50 | 4.97 | 5.68 | -0.49 | 1.548 | 1.738 | 139.15 | 35.9 |
| 8.0 | -1.98 | 1.43 | -0.92 | 1.12 | 4.31 | 4.85 | 5.71 | -0.32 | 1.498 | 1.654 | 134.12 | 35.1 |
| 8.1 | -1.39 | 1.37 | -1.17 | 1.08 | 4.19 | 4.82 | 5.53 | -0.28 | 1.494 | 1.622 | 133.13 | 33.9 |
| 8.2 | -1.36 | 1.36 | -1.21 | 1.03 | 4.27 | 4.68 | 5.33 | -0.20 | 1.479 | 1.610 | 133.79 | 33.7 |
| 8.3 | -1.60 | 1.43 | -1.36 | 0.99 | 4.12 | 4.59 | 5.10 | -0.27 | 1.436 | 1.604 | 134.91 | 34.2 |
| 8.4 | -1.57 | 1.53 | -1.33 | 1.14 | 3.56 | 4.53 | 4.76 | -0.25 | 1.388 | 1.544 | 131.42 | 33.9 |
| 8.5 | -1.17 | 1.74 | -1.09 | 1.15 | 3.32 | 4.65 | 4.51 | -0.09 | 1.413 | 1.472 | 126.85 | 32.2 |
| 8.6 | -0.92 | 1.72 | -0.83 | 1.14 | 3.34 | 4.97 | 4.69 | -0.03 | 1.471 | 1.474 | 128.44 | 31.5 |
| 8.7 | -0.76 | 1.40 | -1.08 | 1.14 | 3.36 | 5.19 | 4.93 | 0.10 | 1.475 | 1.524 | 134.38 | 32.2 |
| 8.8 | -0.70 | 1.08 | -1.42 | 1.04 | 3.44 | 5.05 | 4.74 | 0.14 | 1.428 | 1.544 | 137.71 | 32.7 |
| 8.9 | -0.71 | 1.01 | -1.49 | 1.11 | 3.44 | 4.83 | 4.43 | 0.18 | 1.388 | 1.524 | 137.47 | 32.7 |
| 9.0 | -0.69 | 1.17 | -1.41 | 1.05 | 3.41 | 4.73 | 4.30 | 0.35 | 1.387 | 1.495 | 136.36 | 32.3 |
| 9.1 | -0.70 | 1.21 | -1.50 | 0.89 | 3.39 | 4.97 | 4.26 | 0.38 | 1.394 | 1.509 | 139.15 | 32.6 |
| 9.2 | -0.68 | 1.00 | -1.64 | 0.85 | 3.27 | 5.07 | 4.07 | 0.31 | 1.364 | 1.516 | 141.39 | 33.0 |
| 9.3 | -0.47 | 0.84 | -1.69 | 0.88 | 3.29 | 5.12 | 3.85 | 0.29 | 1.354 | 1.508 | 142.17 | 32.8 |
| 9.4 | -0.53 | 0.62 | -1.70 | 0.96 | 3.53 | 5.12 | 3.54 | 0.36 | 1.335 | 1.523 | 145.07 | 33.7 |
| 9.5 | -0.81 | 0.45 | -1.49 | 0.93 | 3.50 | 5.00 | 3.36 | 0.50 | 1.300 | 1.519 | 146.26 | 34.1 |
| 9.6 | -0.83 | 0.39 | -1.44 | 0.86 | 3.19 | 4.97 | 3.36 | 0.56 | 1.277 | 1.503 | 146.21 | 33.9 |
| 9.7 | -0.63 | 0.23 | -1.45 | 0.82 | 3.17 | 4.92 | 3.21 | 0.60 | 1.265 | 1.489 | 146.40 | 33.5 |
| 9.8 | -0.62 | 0.13 | -1.34 | 0.81 | 3.24 | 4.84 | 3.08 | 0.69 | 1.257 | 1.479 | 146.95 | 33.4 |
| 9.9 | -0.67 | 0.09 | -1.23 | 0.74 | 3.29 | 4.76 | 3.09 | 0.81 | 1.257 | 1.477 | 148.16 | 33.3 |
| 10.0 | -0.71 | 0.06 | -1.27 | 0.59 | 3.25 | 4.85 | 3.08 | 0.95 | 1.253 | 1.487 | 150.75 | 33.6 |
| 10.1 | -0.70 | -0.27 | -1.29 | 0.31 | 3.33 | 4.94 | 2.99 | 0.96 | 1.240 | 1.513 | 154.92 | 33.8 |
| 10.2 | -0.93 | -0.57 | -1.29 | 0.15 | 3.42 | 4.62 | 2.90 | 0.76 | 1.191 | 1.532 | 158.39 | 34.5 |
| 10.3 | -1.16 | -0.49 | -1.27 | 0.18 | 3.22 | 4.36 | 2.76 | 0.62 | 1.142 | 1.510 | 157.60 | 34.8 |
| 10.4 | -1.17 | -0.38 | -1.13 | 0.26 | 3.04 | 4.31 | 2.71 | 0.56 | 1.135 | 1.477 | 155.73 | 34.1 |
| 10.5 | -1.21 | -0.35 | -1.16 | 0.35 | 2.91 | 4.52 | 2.76 | 0.69 | 1.143 | 1.486 | 158.16 | 34.7 |
| 10.6 | -1.18 | -0.80 | -1.22 | 0.16 | 2.77 | 4.69 | 2.65 | 0.84 | 1.112 | 1.516 | 162.91 | 35.8 |
| 10.7 | -1.17 | -1.21 | -1.15 | -0.05 | 2.70 | 4.29 | 2.51 | 0.72 | 1.050 | 1.509 | 163.65 | 35.9 |
| 10.8 | -1.20 | -1.16 | -1.00 | -0.08 | 2.55 | 3.89 | 2.50 | 0.55 | 1.016 | 1.468 | 160.64 | 35.1 |
| 10.9 | -1.09 | -1.03 | -1.01 | -0.02 | 2.39 | 3.76 | 2.61 | 0.48 | 1.015 | 1.440 | 159.14 | 34.3 |
| 11.0 | -0.94 | -1.06 | -1.11 | -0.02 | 2.39 | 3.74 | 2.56 | 0.47 | 1.010 | 1.433 | 159.80 | 34.2 |
| 11.5 | -0.99 | -1.19 | -1.22 | -0.06 | 2.35 | 3.11 | 2.22 | 0.33 | 0.913 | 1.402 | 163.43 | 35.4 |
| 12.0 | -1.33 | -0.99 | -1.25 | 0.04 | 1.96 | 2.92 | 1.79 | 0.39 | 0.817 | 1.362 | 165.69 | 38.1 |
| 12.5 | -1.06 | -1.22 | -1.02 | -0.04 | 1.57 | 2.62 | 1.54 | 0.39 | 0.743 | 1.286 | 162.87 | 37.7 |
| 13.0 | -0.81 | -1.30 | -0.86 | -0.20 | 1.35 | 2.19 | 1.41 | 0.31 | 0.683 | 1.207 | 159.05 | 36.4 |
| 13.5 | -0.86 | -1.26 | -0.83 | -0.26 | 1.24 | 1.97 | 1.30 | 0.23 | 0.637 | 1.179 | 161.32 | 37.4 |
| 14.0 | -0.70 | -1.26 | -0.77 | -0.28 | 1.08 | 1.43 | 1.13 | 0.04 | 0.552 | 1.101 | 156.19 | 38.4 |
| 14.5 | -0.54 | -1.09 | -0.63 | -0.18 | 0.97 | 1.11 | 0.94 | -0.01 | 0.501 | 1.003 | 147.39 | 38.0 |
| 15.0 | -0.51 | -0.91 | -0.53 | -0.10 | 0.92 | 0.95 | 0.85 | -0.04 | 0.484 | 0.940 | 142.93 | 37.0 |
| 15.5 | -0.38 | -0.75 | -0.46 | -0.08 | 0.88 | 0.80 | 0.77 | -0.04 | 0.470 | 0.867 | 136.16 | 35.5 |
| 16.0 | -0.40 | -0.63 | -0.39 | -0.05 | 0.80 | 0.64 | 0.69 | -0.02 | 0.435 | 0.815 | 132.11 | 36.4 |
| 16.5 | -0.36 | -0.47 | -0.34 | -0.04 | 0.65 | 0.56 | 0.62 | 0.00 | 0.407 | 0.747 | 124.96 | 35.9 |
| 17.0 | -0.29 | -0.36 | -0.25 | -0.05 | 0.58 | 0.52 | 0.53 | 0.00 | 0.398 | 0.678 | 116.89 | 34.1 |
| 17.5 | -0.22 | -0.29 | -0.18 | -0.03 | 0.48 | 0.45 | 0.46 | 0.00 | 0.379 | 0.611 | 108.36 | 33.4 |
| 18.0 | -0.15 | -0.19 | -0.11 | -0.02 | 0.42 | 0.40 | 0.40 | -0.01 | 0.377 | 0.542 | 98.81 | 31.2 |
| 18.5 | -0.07 | -0.11 | -0.02 | -0.04 | 0.36 | 0.37 | 0.38 | 0.00 | 0.391 | 0.470 | 88.20 | 27.5 |
| 19.0 | 0.00 | -0.05 | 0.01 | -0.02 | 0.33 | 0.32 | 0.33 | -0.01 | 0.397 | 0.416 | 80.17 | 25.4 |
| 19.5 | 0.03 | 0.01 | 0.07 | -0.02 | 0.30 | 0.28 | 0.30 | -0.01 | 0.409 | 0.359 | 70.91 | 22.8 |
| 20.0 | 0.10 | 0.08 | 0.13 | -0.01 | 0.26 | 0.25 | 0.28 | -0.01 | 0.441 | 0.298 | 60.47 | 18.7 |
| 20.5 | 0.14 | 0.13 | 0.16 | -0.01 | 0.24 | 0.24 | 0.27 | -0.01 | 0.464 | 0.265 | 55.05 | 16.2 |
| 21.0 | 0.18 | 0.19 | 0.20 | -0.01 | 0.22 | 0.22 | 0.25 | -0.01 | 0.496 | 0.233 | 49.57 | 13.5 |
| 21.5 | 0.22 | 0.22 | 0.23 | -0.01 | 0.20 | 0.20 | 0.21 | -0.01 | 0.512 | 0.200 | 43.68 | 12.0 |
| 22.0 | 0.26 | 0.27 | 0.27 | -0.01 | 0.18 | 0.19 | 0.20 | -0.01 | 0.545 | 0.174 | 38.77 | 9.8 |
| 22.5 | 0.29 | 0.29 | 0.30 | 0.00 | 0.17 | 0.18 | 0.18 | -0.01 | 0.565 | 0.157 | 35.91 | 8.7 |
| 23.0 | 0.33 | 0.32 | 0.33 | 0.00 | 0.15 | 0.17 | 0.16 | 0.00 | 0.587 | 0.136 | 31.80 | 7.5 |

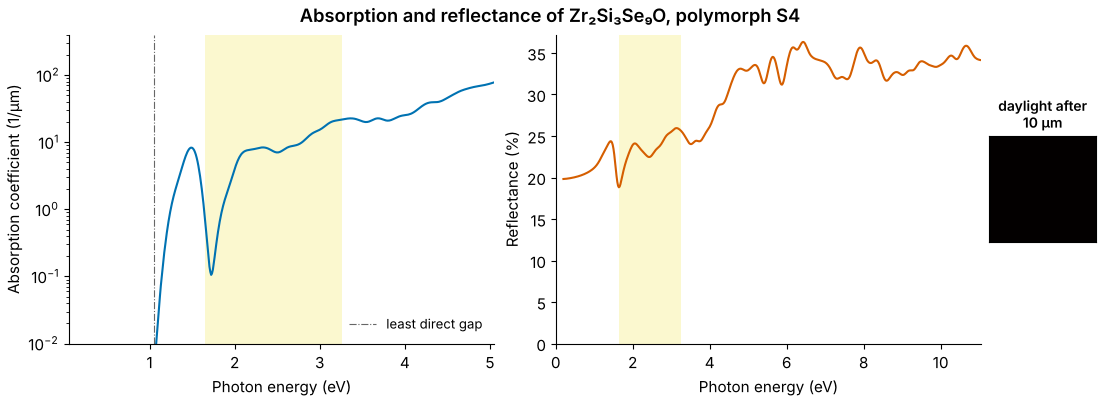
The absorption coefficient of the mean permittivity (left), and the reflectance face on as a mean over polarisations, smoothed by 0.05 eV (middle), moved up by 0.41 eV to HSE06's gap. Yellow marks the visible range. The square is the colour of daylight after 10 µm of the crystal, with no loss to reflection.

Daylight that has passed 10 µm of the crystal has the CIELAB coordinates L* 0, a* 1, b* 0, which is black. With no shift it has L* 0, a* 0, b* 0, which is black. Daylight and the eye are the CIE's standards, D65 and the observer of 1931.

These are the most prominent peaks of the mean ε₂ between bands below 11 eV, after smoothing by 0.1 eV. The shares are those of the transitions within 0.25 eV of each, by the shells on which they start and end.

| Energy (eV) | ε₂ | Largest shares |
| --- | --- | --- |
| 1.46 | 1.96 | Se p → Zr d 52% and Se p → Se p 21% |
| 5.12 | 8.75 | Se p → Zr d 43% and Se p → Se p 20% |

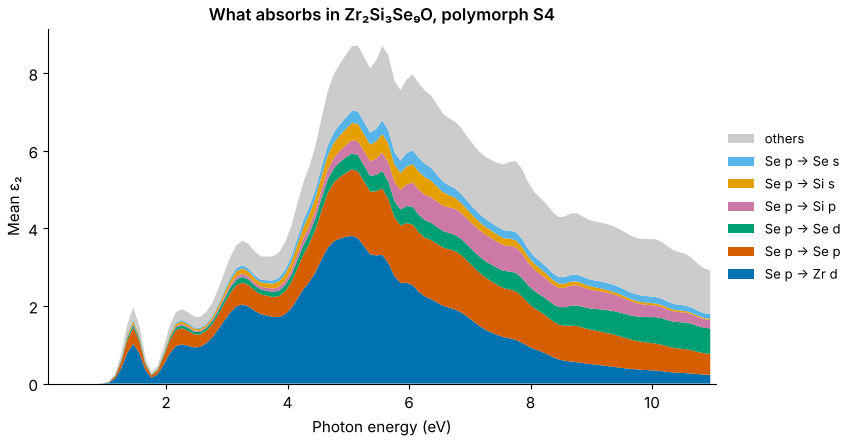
The mean ε₂, moved up by 0.41 eV to HSE06's gap, smoothed by 0.1 eV and split by the shells on which its transitions start and end. The shares are those at the coarser mesh's points, by the states' weights in the atoms' spheres.

#### Energy loss and films

A fast electron loses energy in proportion to −Im(1/ε), which peaks at a plasmon, where ε₁ passes through zero. A peak at which ε₁ stays far from zero comes from transitions between bands, and the main plasmon can lie above the range shown. Local fields, which are left out, move such peaks, and transitions above 30 eV count here only by their static part.

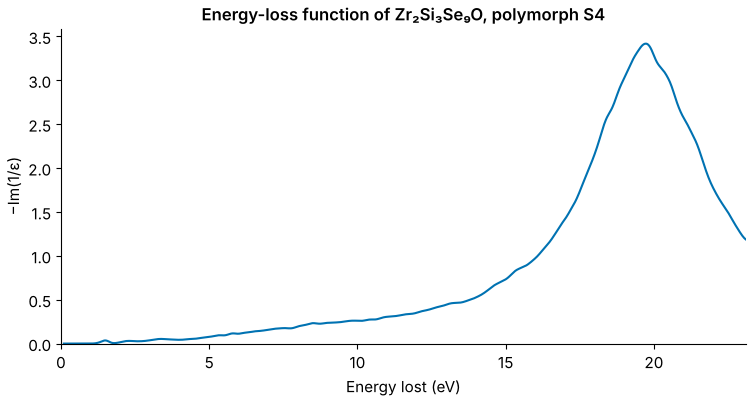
The loss function of the mean permittivity, as fast electrons would see it at small angles, moved up by 0.41 eV to HSE06's gap, smoothed by 0.1 eV.

| Peak (eV) | −Im(1/ε) | ε₁ there | ε₂ there |
| --- | --- | --- | --- |
| 19.72 | 3.42 | 0.07 | 0.28 |

A free-standing film of thickness d passes the share |(1 − r²) e^(iδ) / (1 − r² e^(2iδ))|² of the light, with r = (√ε − 1)/(√ε + 1) and δ = 2π √ε d/λ. The table gives it in %, for the mean permittivity.

| Wavelength (nm) | 50 nm | 200 nm | 1000 nm |
| --- | --- | --- | --- |
| 193 | 0.2 | 0.0 | 0.0 |
| 248 | 1.3 | 0.0 | 0.0 |
| 355 | 23.4 | 1.0 | 0.0 |
| 405 | 24.4 | 1.8 | 0.0 |
| 486 | 32.3 | 12.8 | 0.0 |
| 589 | 30.0 | 15.7 | 0.0 |
| 656 | 38.0 | 42.3 | 13.1 |
| 1064 | 53.7 | 89.1 | 41.7 |
| 1550 | 73.9 | 52.5 | 43.5 |
| 2500 | 88.1 | 45.5 | 87.3 |

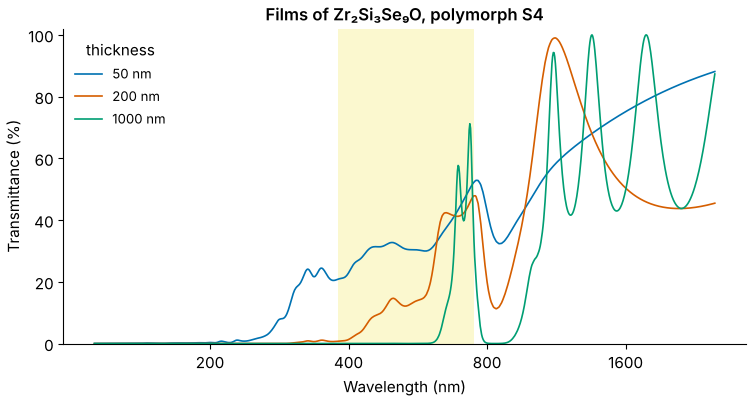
The transmittance of free-standing films of fine grains, with their interference fringes, moved up by 0.41 eV to HSE06's gap. Yellow marks the visible range.

#### Refractive index

Under the gap the principal indices are the roots of the tensor's eigenvalues, and the birefringence is the greatest less the least. The lattice's part, which lowers the index in the infrared, is left out.

| Wavelength (nm) | Least | Middle | Greatest | Mean | Birefringence |
| --- | --- | --- | --- | --- | --- |
| 1550 | 2.321 | 2.721 | 2.951 | 2.664 | 0.630 |
| 2500 | 2.307 | 2.694 | 2.877 | 2.626 | 0.570 |
| 5000 | 2.301 | 2.683 | 2.850 | 2.611 | 0.549 |

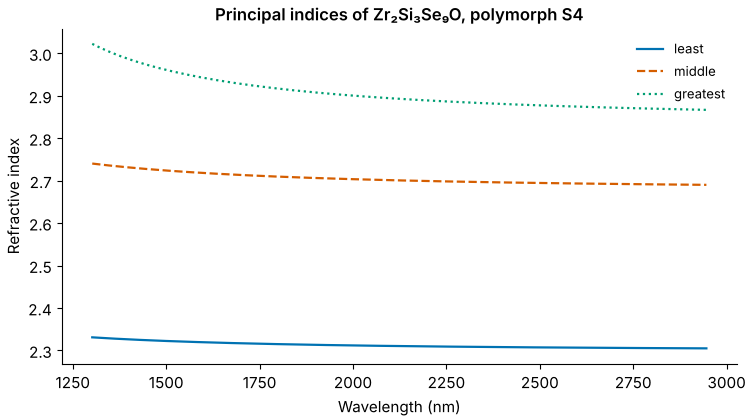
The three principal refractive indices where the crystal doesn't absorb by direct transitions, moved up by 0.41 eV to HSE06's gap. The lattice's part is left out.

Up to 0.79 eV the mean permittivity fits Sellmeier's form n² = 5.4718 + 1.3750 λ²/(λ² − 0.45107), with λ in µm, and misses by 1.7e-04 as a root mean square. From it come the group index, n − λ dn/dλ, and the dispersion of the group velocity, λ³/(2πc²) d²n/dλ². The lattice's part, which turns the dispersion negative in the infrared, is left out.

| Wavelength (nm) | Index | Group index | Dispersion (fs²/mm) |
| --- | --- | --- | --- |
| 2500 | 2.637 | 2.681 | 638 |

#### Excitons

The gap is indirect, so this is the exciton between the two band edges, and not the one that light makes directly. The band structure's run gave the edges' curvatures along x, y and z, as inverse masses in units of the free electron's: 6.551, 0.000, 0.000 for holes and 4.032, 0.063, 0.063 for electrons. Their means are 2.184 and 1.386, so the reduced mass is μ = 1/(2.184 + 1.386) = 0.280. With the electronic permittivity ε = 6.85, the hydrogen model binds an exciton by 13.606 eV × μ/ε² = 81 meV, at a radius of 0.529 Å × ε/μ = 12.9 Å. The model leaves out the masses' anisotropy, and the lattice's own screening, which would lower the binding. kT at 300 K is 25.9 meV.

#### As a solar absorber

A film of thickness d with a mirror behind it absorbs the share 1 − exp(−2αd) of each energy in the standard spectrum AM1.5G (ASTM G173, 1000 W/m²), which gives its short-circuit current J. Its dark current is taken as the emission of a perfect absorber with its gap of 1.0518 eV, without spin–orbit coupling, at 300 K: J₀ = 2πq (kT)³ (x² + 2x + 2) exp(−x)/(h³c²) = 1.02e-12 mA/cm², with q the electron's charge and x the gap over kT. So a weak edge lowers the current, and isn't allowed to raise the open-circuit voltage, V = kT ln(J/J₀ + 1)/q. The efficiency is the greatest power on the diode's curve, J × V × the fill factor, over the sunlight's. All the sunlight above the gap would give 45.6 mA/cm² and 31.9%, which is Shockley and Queisser's limit. Defects, reflection and transport are left out.

| Thickness (nm) | J (mA/cm²) | Share of the light above the gap (%) | V (V) | Fill factor | Efficiency (%) |
| --- | --- | --- | --- | --- | --- |
| 50 | 14.47 | 32 | 0.783 | 0.858 | 9.7 |
| 100 | 21.48 | 47 | 0.793 | 0.860 | 14.6 |
| 200 | 27.87 | 61 | 0.800 | 0.860 | 19.2 |
| 500 | 33.72 | 74 | 0.805 | 0.861 | 23.4 |
| 1000 | 37.07 | 81 | 0.807 | 0.861 | 25.8 |
| 2000 | 39.82 | 87 | 0.809 | 0.862 | 27.7 |
| 5000 | 42.48 | 93 | 0.811 | 0.862 | 29.7 |

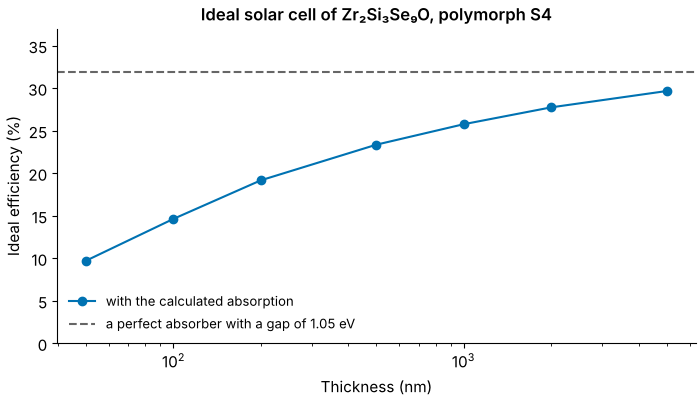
An ideal solar cell's efficiency against the film's thickness, with two passes of the light and a perfect absorber's dark current.

#### Error bars

Each value was found again from the coarser mesh's spectrum, and with the gap raised by its own error bar. Its error bar is the root of the sum of the two changes' squares. That covers the sampling of the Brillouin zone alone. The last column has each value with r²SCAN+rVV10's own gap, and so shows how much it hangs on the functional. Neither covers excitons, local fields or the lattice's motion.

|  | Finer mesh | Coarser mesh | Gap raised by its error bar | ± | With no shift |
| --- | --- | --- | --- | --- | --- |
| Mean electronic permittivity after the shift | 6.846 | 6.696 | 6.823 | 0.152 | 7.455 |
| Least principal permittivity | 5.286 | 5.288 | 5.273 | 0.013 | 5.602 |
| Greatest principal permittivity | 8.076 | 7.635 | 8.041 | 0.442 | 9.005 |
| Mean index at 1550 nm | 2.6641 | 2.6242 | 2.6579 | 0.0404 | – |
| Birefringence at 1550 nm without local fields | 0.6303 | 0.5126 | 0.6233 | 0.1179 | – |
| Energy at which absorption first reaches 1 per µm (eV) | 1.248 | 1.407 | 1.266 | 0.160 | 0.869 |
| Absorption 0.5 eV above the least direct gap (1/µm) | 5.96 | 4.03 | 6.04 | 1.93 | 4.30 |
| Absorption 1 eV above the least direct gap (1/µm) | 5.87 | 4.28 | 5.93 | 1.59 | 4.65 |
| Ideal solar efficiency of a 500 nm film (%) | 23.36 | 21.08 | 23.48 | 2.29 | 15.35 |
| Ideal solar efficiency of a 2 µm film (%) | 27.75 | 24.49 | 27.87 | 3.26 | 18.13 |
| Solar limit of a perfect absorber with the same gap (%) | 31.92 | 31.92 | 32.17 | 0.25 | 20.81 |
| Reflectance at 589 nm (%) | 24.05 | 24.22 | 24.14 | 0.19 | 23.22 |

The error bar of HSE06's gaps is the 0.0187 eV between its two meshes, and covers the mesh alone.

#### Limits

The shift rests on HSE06. Another hybrid can give another gap, which the error bars don't cover.

Local fields differ between the axes, so they can change the birefringence by far more than its error bar here. A self-consistent response to a field includes them, and this spectrum doesn't.

Gaussians at a few k-points give the absorption just above the edge as separate bumps, and what they spill under the least direct gap is cut from ε₂ but kept in ε₁. So the onset and any thin film's efficiency are rough.



Further known sources of error: the limited number of empty bands.

## Carrier masses of Zr2Si3Se9O (S4)

The bands are VASP's, in r²SCAN, with a Hubbard U where the polymorph has one.

The values are those of state S4, which stands for the polymorph.

### The bands

The cell, in Å, is the one relaxed in r²SCAN+rVV10, with 30 atoms. Tensors below are in its Cartesian frame, directions in square brackets are the nearest short multiples of its vectors, within 8°, and k-points are fractions of its reciprocal vectors.

```
    3.5825    -0.0016     0.0009
   -1.7883    14.7912     0.0222
   -0.0037    -3.2239    14.9313
```

The density was found in r²SCAN without spin–orbit coupling, in VASP, with plane waves to 500 eV on a 7×2×2 mesh. rVV10, which serves the forces, is left out.

VASP printed these iterations, with the energy, its change and the residuals:

```
       N       E                     dE             d eps       ncg     rms          rms(c)
DAV:   1    -0.454890719016E+03   -0.45489E+03   -0.87021E+00  4904   0.109E+01    0.472E+00
DAV:   2    -0.454587474682E+03    0.30324E+00   -0.65080E-01  4992   0.372E+00    0.288E+00
DAV:   3    -0.454593663283E+03   -0.61886E-02   -0.40102E-01  5352   0.184E+00    0.116E+00
DAV:   4    -0.454591760577E+03    0.19027E-02   -0.54606E-02  5776   0.107E+00    0.359E-01
DAV:   5    -0.454591856868E+03   -0.96291E-04   -0.11389E-02  5280   0.348E-01    0.119E-01
DAV:   6    -0.454591659224E+03    0.19764E-03   -0.16108E-03  5480   0.162E-01    0.511E-02
DAV:   7    -0.454591660258E+03   -0.10337E-05   -0.53351E-04  5336   0.882E-02    0.289E-02
DAV:   8    -0.454591648744E+03    0.11514E-04   -0.90320E-05  3656   0.528E-02    0.978E-03
DAV:   9    -0.454591669622E+03   -0.20878E-04   -0.37309E-05  3008   0.201E-02    0.816E-03
DAV:  10    -0.454591675709E+03   -0.60871E-05   -0.10859E-05  2880   0.234E-02    0.325E-03
DAV:  11    -0.454591675029E+03    0.68003E-06   -0.78244E-06  2880   0.128E-02
   1 F= -.45459168E+03 E0= -.45459168E+03  d E =-.392780E-12
```

Transport needs the bands' slopes within a few kT of each edge, which a uniform mesh smooths over where a valley is narrow. So the levels were found on a 12×4×4 mesh, and its spacing was then halved, up to three times, wherever a band bends sharply near an edge. That gave 455 distinct k-points, 100 of them on the uniform mesh. 10 valence and 6 conduction bands come within 1.2 eV of the edges, and BoltzTraP2 fitted each by a Fourier series that reaches 221 Å in real space. The density, the levels and the fit took 6829 s on 16 CPUs (AMD EPYC).

These are the levels in eV that VASP returned at the 160 k-points that come nearest to either edge, with the nearest first. V1 is the highest valence level and C1 the lowest conduction level.

| k | V3 | V2 | V1 | C1 | C2 | C3 |
| --- | --- | --- | --- | --- | --- | --- |
| (0, 0.5, 0.5) | 1.9214 | 2.7853 | 2.8424 | 3.5116 | 3.5913 | 3.6779 |
| (0, 0, 0) | 2.1380 | 2.7884 | 2.8427 | 3.5469 | 3.5663 | 3.6600 |
| (0, 0.25, 0) | 2.1301 | 2.7885 | 2.8427 | 3.5365 | 3.5684 | 3.6565 |
| (0, 0.5, 0) | 2.1215 | 2.7886 | 2.8427 | 3.5274 | 3.5696 | 3.6557 |
| (0, 0.125, 0) | 2.1357 | 2.7884 | 2.8427 | 3.5436 | 3.5671 | 3.6585 |
| (0, 0.125, 0.125) | 2.1069 | 2.7879 | 2.8427 | 3.5369 | 3.5708 | 3.6643 |
| (0, 0.25, 0.125) | 2.1048 | 2.7880 | 2.8427 | 3.5321 | 3.5699 | 3.6659 |
| (0, 0.375, 0) | 2.1241 | 2.7886 | 2.8427 | 3.5299 | 3.5693 | 3.6557 |
| (0, 0.375, 0.125) | 2.0997 | 2.7880 | 2.8427 | 3.5256 | 3.5727 | 3.6636 |
| (0, 0.062, 0) | 2.1374 | 2.7884 | 2.8427 | 3.5460 | 3.5665 | 3.6595 |
| (0, 0.062, 0.062) | 2.1298 | 2.7883 | 2.8427 | 3.5439 | 3.5677 | 3.6613 |
| (0, 0.125, 0.062) | 2.1291 | 2.7883 | 2.8427 | 3.5429 | 3.5662 | 3.6621 |
| (0, 0.188, 0) | 2.1332 | 2.7885 | 2.8427 | 3.5402 | 3.5678 | 3.6573 |
| (0, 0.188, 0.062) | 2.1273 | 2.7883 | 2.8427 | 3.5402 | 3.5659 | 3.6619 |
| (0, 0.188, 0.125) | 2.1063 | 2.7879 | 2.8427 | 3.5350 | 3.5697 | 3.6657 |
| (0, 0.25, 0.188) | 2.0727 | 2.7874 | 2.8427 | 3.5266 | 3.5750 | 3.6694 |
| (0, 0.312, 0.188) | 2.0717 | 2.7875 | 2.8427 | 3.5239 | 3.5760 | 3.6695 |
| (0, 0.375, 0.188) | 2.0696 | 2.7875 | 2.8427 | 3.5214 | 3.5777 | 3.6683 |
| (0, 0.5, 0.438) | 1.9278 | 2.7854 | 2.8424 | 3.5117 | 3.5911 | 3.6773 |
| (0, 0.25, 0.25) | 2.0323 | 2.7868 | 2.8426 | 3.5221 | 3.5796 | 3.6714 |
| (0, 0, 0.125) | 2.1050 | 2.7880 | 2.8426 | 3.5365 | 3.5759 | 3.6586 |
| (0, 0.375, 0.25) | 2.0322 | 2.7869 | 2.8426 | 3.5178 | 3.5822 | 3.6723 |
| (0, 0.5, 0.125) | 2.0945 | 2.7881 | 2.8426 | 3.5220 | 3.5767 | 3.6594 |
| (0, 0, 0.062) | 2.1295 | 2.7883 | 2.8426 | 3.5432 | 3.5698 | 3.6594 |
| (0, 0.062, 0.125) | 2.1064 | 2.7879 | 2.8426 | 3.5374 | 3.5730 | 3.6617 |
| (0, 0.062, 0.188) | 2.0695 | 2.7874 | 2.8426 | 3.5309 | 3.5781 | 3.6620 |
| (0, 0.062, −0.062) | 2.1282 | 2.7883 | 2.8426 | 3.5413 | 3.5720 | 3.6571 |
| (0, 0.125, 0.188) | 2.0715 | 2.7874 | 2.8426 | 3.5305 | 3.5760 | 3.6652 |
| (0, 0.125, −0.062) | 2.1259 | 2.7883 | 2.8426 | 3.5385 | 3.5737 | 3.6550 |
| (0, 0.188, 0.188) | 2.0727 | 2.7874 | 2.8426 | 3.5290 | 3.5749 | 3.6679 |
| (0, 0.188, 0.25) | 2.0302 | 2.7868 | 2.8426 | 3.5240 | 3.5793 | 3.6690 |
| (0, 0.188, −0.062) | 2.1231 | 2.7884 | 2.8426 | 3.5354 | 3.5747 | 3.6537 |
| (0, 0.312, 0.25) | 2.0330 | 2.7868 | 2.8426 | 3.5199 | 3.5806 | 3.6726 |
| (0, 0.438, 0.188) | 2.0669 | 2.7875 | 2.8426 | 3.5194 | 3.5798 | 3.6662 |
| (0, 0.438, 0.25) | 2.0300 | 2.7869 | 2.8426 | 3.5162 | 3.5841 | 3.6706 |
| (0, 0.438, 0.5) | 1.9217 | 2.7853 | 2.8423 | 3.5118 | 3.5911 | 3.6775 |
| (0, 0.438, −0.438) | 1.9240 | 2.7854 | 2.8423 | 3.5118 | 3.5913 | 3.6762 |
| (0, 0.5, 0.25) | 2.0268 | 2.7869 | 2.8425 | 3.5152 | 3.5861 | 3.6681 |
| (0, 0.125, 0.25) | 2.0269 | 2.7868 | 2.8425 | 3.5253 | 3.5800 | 3.6659 |
| (0, 0.125, −0.125) | 2.1004 | 2.7880 | 2.8425 | 3.5322 | 3.5808 | 3.6534 |
| (0, 0.25, −0.125) | 2.0954 | 2.7881 | 2.8425 | 3.5267 | 3.5824 | 3.6522 |
| (0, 0.375, −0.125) | 2.0927 | 2.7881 | 2.8425 | 3.5226 | 3.5805 | 3.6548 |
| (0, 0, 0.188) | 2.0668 | 2.7875 | 2.8425 | 3.5302 | 3.5808 | 3.6587 |
| (0, 0.062, 0.25) | 2.0229 | 2.7868 | 2.8425 | 3.5256 | 3.5815 | 3.6628 |
| (0, 0.062, −0.125) | 2.1029 | 2.7880 | 2.8425 | 3.5346 | 3.5787 | 3.6556 |
| (0, 0.188, 0.312) | 1.9838 | 2.7862 | 2.8425 | 3.5203 | 3.5824 | 3.6698 |
| (0, 0.188, −0.125) | 2.0978 | 2.7881 | 2.8425 | 3.5294 | 3.5821 | 3.6522 |
| (0, 0.25, 0.312) | 1.9884 | 2.7862 | 2.8425 | 3.5187 | 3.5830 | 3.6725 |
| (0, 0.312, 0.312) | 1.9912 | 2.7862 | 2.8425 | 3.5170 | 3.5842 | 3.6744 |
| (0, 0.375, 0.312) | 1.9920 | 2.7863 | 2.8425 | 3.5153 | 3.5857 | 3.6750 |
| (0, 0.375, −0.188) | 2.0594 | 2.7876 | 2.8425 | 3.5185 | 3.5859 | 3.6578 |
| (0, 0.438, 0.312) | 1.9909 | 2.7863 | 2.8425 | 3.5140 | 3.5873 | 3.6742 |
| (0, 0.438, −0.25) | 2.0230 | 2.7870 | 2.8425 | 3.5150 | 3.5879 | 3.6653 |
| (0, 0.5, 0.312) | 1.9878 | 2.7863 | 2.8425 | 3.5133 | 3.5888 | 3.6724 |
| (0, 0, 0.25) | 2.0189 | 2.7869 | 2.8424 | 3.5251 | 3.5836 | 3.6602 |
| (0, 0.25, 0.375) | 1.9464 | 2.7857 | 2.8424 | 3.5165 | 3.5853 | 3.6730 |
| (0, 0.375, 0.375) | 1.9547 | 2.7857 | 2.8424 | 3.5137 | 3.5880 | 3.6764 |
| (0, 0.375, −0.25) | 2.0192 | 2.7870 | 2.8424 | 3.5155 | 3.5893 | 3.6625 |
| (0, 0.5, 0.375) | 1.9528 | 2.7858 | 2.8424 | 3.5122 | 3.5904 | 3.6755 |
| (0, 0.062, 0.312) | 1.9718 | 2.7863 | 2.8424 | 3.5218 | 3.5833 | 3.6643 |
| (0, 0.062, −0.188) | 2.0641 | 2.7875 | 2.8424 | 3.5286 | 3.5835 | 3.6561 |
| (0, 0.125, 0.312) | 1.9780 | 2.7862 | 2.8424 | 3.5214 | 3.5825 | 3.6669 |
| (0, 0.125, −0.188) | 2.0616 | 2.7875 | 2.8424 | 3.5265 | 3.5858 | 3.6543 |
| (0, 0.188, 0.375) | 1.9391 | 2.7857 | 2.8424 | 3.5178 | 3.5843 | 3.6704 |
| (0, 0.188, −0.188) | 2.0597 | 2.7876 | 2.8424 | 3.5242 | 3.5872 | 3.6536 |
| (0, 0.25, −0.188) | 2.0586 | 2.7876 | 2.8424 | 3.5219 | 3.5876 | 3.6541 |
| (0, 0.312, 0.375) | 1.9518 | 2.7857 | 2.8424 | 3.5150 | 3.5866 | 3.6752 |
| (0, 0.312, 0.438) | 1.9230 | 2.7854 | 2.8424 | 3.5138 | 3.5881 | 3.6753 |
| (0, 0.312, −0.188) | 2.0585 | 2.7876 | 2.8424 | 3.5199 | 3.5872 | 3.6556 |
| (0, 0.375, 0.438) | 1.9261 | 2.7854 | 2.8424 | 3.5128 | 3.5894 | 3.6768 |
| (0, 0.438, 0.375) | 1.9551 | 2.7858 | 2.8424 | 3.5128 | 3.5893 | 3.6765 |
| (0, 0.438, 0.438) | 1.9285 | 2.7854 | 2.8424 | 3.5121 | 3.5905 | 3.6775 |
| (0, 0.438, −0.375) | 1.9480 | 2.7858 | 2.8424 | 3.5122 | 3.5910 | 3.6738 |
| (0, 0.438, −0.312) | 1.9832 | 2.7864 | 2.8424 | 3.5131 | 3.5901 | 3.6700 |
| (0, 0.25, −0.25) | 2.0137 | 2.7870 | 2.8423 | 3.5183 | 3.5901 | 3.6583 |
| (0, 0.125, 0.375) | 1.9307 | 2.7857 | 2.8423 | 3.5188 | 3.5839 | 3.6679 |
| (0, 0.125, −0.25) | 2.0134 | 2.7870 | 2.8423 | 3.5221 | 3.5879 | 3.6573 |
| (0, 0.375, 0.5) | 1.9224 | 2.7853 | 2.8423 | 3.5123 | 3.5903 | 3.6763 |
| (0, 0.375, −0.375) | 1.9413 | 2.7858 | 2.8423 | 3.5126 | 3.5912 | 3.6717 |
| (0, 0, 0.312) | 1.9662 | 2.7863 | 2.8423 | 3.5215 | 3.5847 | 3.6624 |
| (0, 0.062, 0.375) | 1.9251 | 2.7858 | 2.8423 | 3.5193 | 3.5840 | 3.6659 |
| (0, 0.062, −0.312) | 1.9625 | 2.7863 | 2.8423 | 3.5205 | 3.5864 | 3.6613 |
| (0, 0.062, −0.25) | 2.0155 | 2.7869 | 2.8423 | 3.5239 | 3.5859 | 3.6583 |
| (0, 0.188, 0.438) | 1.9252 | 2.7854 | 2.8423 | 3.5163 | 3.5856 | 3.6707 |
| (0, 0.188, −0.25) | 2.0128 | 2.7870 | 2.8423 | 3.5202 | 3.5894 | 3.6573 |
| (0, 0.25, 0.438) | 1.9241 | 2.7854 | 2.8423 | 3.5151 | 3.5868 | 3.6731 |
| (0, 0.312, 0.5) | 1.9235 | 2.7853 | 2.8423 | 3.5132 | 3.5892 | 3.6745 |
| (0, 0.312, −0.438) | 1.9230 | 2.7855 | 2.8423 | 3.5131 | 3.5901 | 3.6727 |
| (0, 0.312, −0.375) | 1.9332 | 2.7858 | 2.8423 | 3.5134 | 3.5908 | 3.6696 |
| (0, 0.312, −0.312) | 1.9718 | 2.7864 | 2.8423 | 3.5146 | 3.5910 | 3.6652 |
| (0, 0.312, −0.25) | 2.0160 | 2.7870 | 2.8423 | 3.5167 | 3.5901 | 3.6601 |
| (0, 0.375, −0.438) | 1.9219 | 2.7855 | 2.8423 | 3.5122 | 3.5909 | 3.6746 |
| (0, 0.375, −0.312) | 1.9776 | 2.7864 | 2.8423 | 3.5136 | 3.5908 | 3.6675 |
| (0, 0.25, 0.5) | 1.9246 | 2.7853 | 2.8422 | 3.5143 | 3.5879 | 3.6724 |
| (0, 0, 0.375) | 1.9253 | 2.7858 | 2.8422 | 3.5192 | 3.5848 | 3.6646 |
| (0, 0.125, 0.5) | 1.9265 | 2.7853 | 2.8422 | 3.5165 | 3.5854 | 3.6685 |
| (0, 0.125, −0.375) | 1.9245 | 2.7858 | 2.8422 | 3.5173 | 3.5873 | 3.6647 |
| (0, 0.25, −0.375) | 1.9250 | 2.7859 | 2.8422 | 3.5146 | 3.5899 | 3.6676 |
| (0, 0, 0.438) | 1.9267 | 2.7854 | 2.8422 | 3.5179 | 3.5845 | 3.6662 |
| (0, 0.062, 0.438) | 1.9266 | 2.7854 | 2.8422 | 3.5178 | 3.5843 | 3.6670 |
| (0, 0.062, 0.5) | 1.9271 | 2.7853 | 2.8422 | 3.5172 | 3.5846 | 3.6672 |
| (0, 0.062, −0.375) | 1.9251 | 2.7858 | 2.8422 | 3.5184 | 3.5859 | 3.6642 |
| (0, 0.125, 0.438) | 1.9260 | 2.7854 | 2.8422 | 3.5172 | 3.5847 | 3.6686 |
| (0, 0.125, −0.438) | 1.9260 | 2.7855 | 2.8422 | 3.5165 | 3.5863 | 3.6672 |
| (0, 0.125, −0.312) | 1.9613 | 2.7864 | 2.8422 | 3.5191 | 3.5881 | 3.6612 |
| (0, 0.188, 0.5) | 1.9257 | 2.7853 | 2.8422 | 3.5155 | 3.5866 | 3.6703 |
| (0, 0.188, −0.438) | 1.9252 | 2.7855 | 2.8422 | 3.5153 | 3.5876 | 3.6688 |
| (0, 0.188, −0.375) | 1.9237 | 2.7858 | 2.8422 | 3.5159 | 3.5887 | 3.6659 |
| (0, 0.188, −0.312) | 1.9629 | 2.7864 | 2.8422 | 3.5175 | 3.5896 | 3.6619 |
| (0, 0.25, −0.438) | 1.9241 | 2.7855 | 2.8422 | 3.5141 | 3.5890 | 3.6707 |
| (0, 0.25, −0.312) | 1.9666 | 2.7864 | 2.8422 | 3.5159 | 3.5906 | 3.6632 |
| (0, 0, 0.5) | 1.9273 | 2.7853 | 2.8421 | 3.5175 | 3.5843 | 3.6668 |
| (0, 0.062, −0.438) | 1.9266 | 2.7855 | 2.8421 | 3.5174 | 3.5852 | 3.6663 |
| (0.021, 0.5, 0.5) | 1.9566 | 2.7519 | 2.8083 | 3.5323 | 3.6111 | 3.7035 |
| (0.021, 0.438, 0.5) | 1.9563 | 2.7519 | 2.8083 | 3.5324 | 3.6109 | 3.7033 |
| (0.021, 0.438, −0.438) | 1.9613 | 2.7520 | 2.8083 | 3.5324 | 3.6111 | 3.7021 |
| (0.021, 0.5, 0.438) | 1.9625 | 2.7520 | 2.8084 | 3.5324 | 3.6110 | 3.7028 |
| (0.021, 0.5, −0.438) | 1.9627 | 2.7520 | 2.8084 | 3.5325 | 3.6108 | 3.7030 |
| (0.021, −0.438, 0.438) | 1.9607 | 2.7520 | 2.8083 | 3.5325 | 3.6111 | 3.7016 |
| (0.021, −0.438, 0.5) | 1.9560 | 2.7519 | 2.8083 | 3.5325 | 3.6107 | 3.7030 |
| (0.021, 0.438, 0.438) | 1.9632 | 2.7520 | 2.8084 | 3.5327 | 3.6103 | 3.7032 |
| (0.021, 0.375, −0.438) | 1.9590 | 2.7520 | 2.8083 | 3.5328 | 3.6108 | 3.7006 |
| (0.021, 0.375, 0.5) | 1.9551 | 2.7519 | 2.8083 | 3.5329 | 3.6102 | 3.7022 |
| (0.021, 0.438, −0.375) | 1.9783 | 2.7523 | 2.8084 | 3.5329 | 3.6107 | 3.6996 |
| (0.021, −0.438, −0.438) | 1.9629 | 2.7520 | 2.8084 | 3.5329 | 3.6100 | 3.7031 |
| (0.021, 0.5, 0.375) | 1.9803 | 2.7523 | 2.8084 | 3.5330 | 3.6103 | 3.7008 |
| (0.021, −0.438, 0.375) | 1.9775 | 2.7523 | 2.8084 | 3.5330 | 3.6109 | 3.6989 |
| (0.021, −0.375, 0.438) | 1.9581 | 2.7520 | 2.8083 | 3.5330 | 3.6106 | 3.7000 |
| (0.021, 0.5, −0.375) | 1.9808 | 2.7523 | 2.8084 | 3.5331 | 3.6099 | 3.7013 |
| (0.021, −0.375, 0.5) | 1.9544 | 2.7519 | 2.8083 | 3.5331 | 3.6099 | 3.7017 |
| (0.021, 0.375, −0.375) | 1.9749 | 2.7524 | 2.8083 | 3.5332 | 3.6110 | 3.6976 |
| (0.021, 0.375, 0.438) | 1.9625 | 2.7520 | 2.8084 | 3.5334 | 3.6092 | 3.7027 |
| (0.021, 0.438, 0.375) | 1.9820 | 2.7523 | 2.8085 | 3.5335 | 3.6091 | 3.7019 |
| (0.021, −0.375, 0.375) | 1.9738 | 2.7524 | 2.8083 | 3.5335 | 3.6110 | 3.6968 |
| (0.021, 0.312, −0.438) | 1.9562 | 2.7520 | 2.8082 | 3.5336 | 3.6100 | 3.6987 |
| (0.021, 0.312, 0.5) | 1.9530 | 2.7519 | 2.8082 | 3.5337 | 3.6090 | 3.7006 |
| (0.021, −0.438, −0.375) | 1.9820 | 2.7523 | 2.8085 | 3.5337 | 3.6087 | 3.7021 |
| (0.021, −0.375, −0.438) | 1.9618 | 2.7520 | 2.8083 | 3.5337 | 3.6088 | 3.7023 |
| (0.021, −0.312, 0.438) | 1.9552 | 2.7520 | 2.8082 | 3.5339 | 3.6096 | 3.6980 |
| (0.021, 0.312, −0.375) | 1.9711 | 2.7524 | 2.8083 | 3.5340 | 3.6107 | 3.6955 |
| (0.021, −0.312, 0.5) | 1.9521 | 2.7518 | 2.8082 | 3.5340 | 3.6086 | 3.6999 |
| (0.021, 0.438, −0.312) | 2.0059 | 2.7529 | 2.8085 | 3.5341 | 3.6097 | 3.6958 |
| (0.021, −0.438, 0.312) | 2.0049 | 2.7529 | 2.8085 | 3.5341 | 3.6100 | 3.6949 |
| (0.021, 0.5, 0.312) | 2.0082 | 2.7528 | 2.8086 | 3.5342 | 3.6088 | 3.6974 |
| (0.021, −0.312, 0.375) | 1.9699 | 2.7523 | 2.8083 | 3.5343 | 3.6105 | 3.6948 |
| (0.021, 0.312, 0.438) | 1.9606 | 2.7519 | 2.8083 | 3.5344 | 3.6078 | 3.7014 |
| (0.021, 0.375, 0.375) | 1.9821 | 2.7523 | 2.8085 | 3.5344 | 3.6077 | 3.7021 |
| (0.021, 0.375, −0.312) | 2.0023 | 2.7529 | 2.8085 | 3.5344 | 3.6105 | 3.6933 |
| (0.021, 0.25, −0.438) | 1.9532 | 2.7520 | 2.8082 | 3.5346 | 3.6088 | 3.6967 |
| (0.021, −0.375, 0.312) | 2.0011 | 2.7529 | 2.8084 | 3.5346 | 3.6107 | 3.6925 |
| (0.021, −0.375, −0.375) | 1.9815 | 2.7523 | 2.8085 | 3.5347 | 3.6072 | 3.7019 |
| (0.021, −0.312, −0.438) | 1.9595 | 2.7519 | 2.8083 | 3.5347 | 3.6073 | 3.7007 |
| (0.021, 0.25, 0.5) | 1.9505 | 2.7518 | 2.8082 | 3.5348 | 3.6076 | 3.6986 |
| (0.021, −0.25, 0.438) | 1.9522 | 2.7520 | 2.8082 | 3.5350 | 3.6083 | 3.6961 |
| (0.021, 0.25, −0.375) | 1.9672 | 2.7523 | 2.8082 | 3.5351 | 3.6098 | 3.6935 |
| (0.021, −0.25, 0.5) | 1.9496 | 2.7518 | 2.8082 | 3.5351 | 3.6071 | 3.6979 |
| (0.021, 0.312, −0.312) | 1.9985 | 2.7529 | 2.8084 | 3.5352 | 3.6108 | 3.6910 |
| (0.021, −0.438, −0.312) | 2.0110 | 2.7528 | 2.8086 | 3.5352 | 3.6066 | 3.6998 |
| (0.021, −0.312, 0.312) | 1.9974 | 2.7528 | 2.8084 | 3.5355 | 3.6108 | 3.6902 |
| (0.021, −0.25, 0.375) | 1.9660 | 2.7523 | 2.8082 | 3.5355 | 3.6094 | 3.6929 |

BoltzTraP2 returned 2.8427 eV for the valence band's top and 3.5116 eV for the conduction band's bottom. Their difference is a gap of 0.669 eV, against 0.649 eV in the run that relaxed the cell, which had rVV10 and other settings. A semilocal gap is too narrow, and a hybrid functional widens it by mixing in exact exchange. In separate runs in our DFT code, the dielectric-dependent hybrid of r²SCAN made this state's gap 0.763 eV wider than r²SCAN did, so for transport the two sides were moved that much further apart. That matters only for carriers that heat excites across it, and leaves the masses as they are.

A series can swing between its points, so 36 further k-points beside the edges were calculated and kept out of the fit:

| k | V1 calculated | V1 fitted | C1 calculated | C1 fitted |
| --- | --- | --- | --- | --- |
| (0.002, −0.018, −0.011) | 2.8422 | 2.8422 | 3.5471 | 3.5470 |
| (−0.013, −0.013, 0.028) | 2.8292 | 2.8291 | 3.5536 | 3.5537 |
| (−0.008, 0.048, −0.071) | 2.8374 | 2.8374 | 3.5442 | 3.5442 |
| (−0.034, 0.088, 0.057) | 2.7562 | 2.7565 | 3.5954 | 3.5953 |
| (0.002, −0.018, 0.239) | 2.8419 | 2.8419 | 3.5259 | 3.5259 |
| (−0.013, −0.013, 0.278) | 2.8287 | 2.8287 | 3.5313 | 3.5312 |
| (−0.008, 0.048, 0.179) | 2.8373 | 2.8373 | 3.5347 | 3.5347 |
| (−0.034, 0.088, 0.307) | 2.7551 | 2.7554 | 3.5755 | 3.5755 |
| (0.002, −0.018, 0.489) | 2.8417 | 2.8416 | 3.5177 | 3.5178 |
| (−0.013, −0.013, −0.472) | 2.8285 | 2.8284 | 3.5258 | 3.5259 |
| (−0.008, 0.048, 0.429) | 2.8369 | 2.8369 | 3.5212 | 3.5212 |
| (−0.034, 0.088, −0.443) | 2.7546 | 2.7548 | 3.5707 | 3.5707 |
| (0.002, 0.232, −0.011) | 2.8422 | 2.8423 | 3.5372 | 3.5373 |
| (−0.013, 0.237, 0.028) | 2.8292 | 2.8293 | 3.5466 | 3.5465 |
| (−0.008, 0.298, −0.071) | 2.8374 | 2.8375 | 3.5326 | 3.5328 |
| (−0.034, 0.338, 0.057) | 2.7565 | 2.7571 | 3.5857 | 3.5855 |
| (0.002, 0.232, 0.239) | 2.8421 | 2.8422 | 3.5236 | 3.5236 |
| (−0.013, 0.237, 0.278) | 2.8290 | 2.8289 | 3.5293 | 3.5293 |
| (−0.008, 0.298, 0.179) | 2.8375 | 2.8374 | 3.5286 | 3.5286 |
| (−0.034, 0.338, 0.307) | 2.7554 | 2.7557 | 3.5709 | 3.5709 |
| (0.002, 0.232, 0.489) | 2.8418 | 2.8417 | 3.5150 | 3.5150 |
| (−0.013, 0.237, −0.472) | 2.8286 | 2.8285 | 3.5228 | 3.5227 |
| (−0.008, 0.298, 0.429) | 2.8371 | 2.8371 | 3.5175 | 3.5175 |
| (−0.034, 0.338, −0.443) | 2.7548 | 2.7550 | 3.5664 | 3.5664 |
| (0.002, 0.232, −0.261) | 2.8418 | 2.8418 | 3.5185 | 3.5186 |
| (−0.013, 0.237, −0.222) | 2.8288 | 2.8287 | 3.5287 | 3.5287 |
| (−0.008, 0.298, −0.321) | 2.8370 | 2.8370 | 3.5179 | 3.5179 |
| (−0.034, 0.338, −0.193) | 2.7558 | 2.7561 | 3.5734 | 3.5735 |
| (0.002, 0.482, 0.239) | 2.8421 | 2.8421 | 3.5162 | 3.5161 |
| (−0.013, 0.487, 0.278) | 2.8289 | 2.8289 | 3.5228 | 3.5229 |
| (−0.008, −0.452, 0.179) | 2.8374 | 2.8374 | 3.5216 | 3.5216 |
| (−0.034, −0.412, 0.307) | 2.7554 | 2.7556 | 3.5674 | 3.5674 |
| (0.002, 0.482, 0.489) | 2.8419 | 2.8419 | 3.5119 | 3.5119 |
| (−0.013, 0.487, −0.472) | 2.8287 | 2.8287 | 3.5199 | 3.5199 |
| (−0.008, −0.452, 0.429) | 2.8371 | 2.8371 | 3.5149 | 3.5149 |
| (−0.034, −0.412, −0.443) | 2.7550 | 2.7552 | 3.5657 | 3.5658 |

Over all the bands, weighted by how near each level is to its edge, the root mean square miss is 0.1 meV. The series doesn't overshoot the calculated edges.

### Valleys and band edges

A valley is a minimum of a band's distance from the gap. Minima with a barrier of under 15 meV between them count as one valley, which is placed at a point of symmetry if it holds one, and its depth is that of its lowest point. These lie within 0.3 eV of their edge. Copies are those that symmetry makes, less any that are joined in that way, and more copies or bands hold more carriers at the same energy.

| Carriers | k | Depth (eV) | Copies | Bands |
| --- | --- | --- | --- | --- |
| holes | (0, 0, 0) | 0.000 | 1 | 1 |
| holes | (0, 0.5, 0) | 0.054 | 1 | 1 |
| electrons | (0, 0.5, 0.5) | 0.000 | 1 | 1 |
| electrons | (0, 0, 0) | 0.054 | 1 | 1 |
| electrons | (0, 0.5, 0) | 0.140 | 1 | 1 |
| electrons | (0, 0, 0) | 0.175 | 1 | 1 |

The highest valence band is 1.12 eV wide among the calculated points, and the lowest conduction band 0.86 eV.

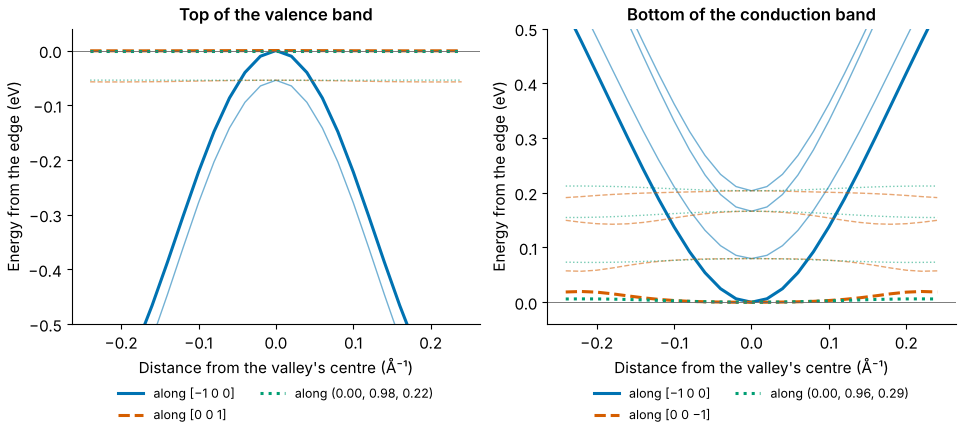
The interpolated bands of Zr2Si3Se9O (S4) near each edge, in r²SCAN, along the three principal axes of that side's conductivity. Thick lines are the band at the edge, and thin ones any of the next three that come into view. The two panels have their own scales.

The band at the holes' edge, in eV from that edge, through k = (0, 0, 0):

| Distance (Å⁻¹) | Along [−1 0 0] | Along [0 0 1] | Along (0.00, 0.98, 0.22) |
| --- | --- | --- | --- |
| −0.24 | −0.6990 | −0.0005 | 0.0000 |
| −0.22 | −0.6559 | −0.0005 | 0.0000 |
| −0.20 | −0.6025 | −0.0005 | 0.0000 |
| −0.18 | −0.5389 | −0.0006 | 0.0000 |
| −0.16 | −0.4661 | −0.0005 | 0.0000 |
| −0.14 | −0.3863 | −0.0005 | 0.0000 |
| −0.12 | −0.3031 | −0.0004 | 0.0000 |
| −0.10 | −0.2220 | −0.0004 | 0.0000 |
| −0.08 | −0.1483 | −0.0003 | 0.0000 |
| −0.06 | −0.0867 | −0.0002 | 0.0000 |
| −0.04 | −0.0401 | −0.0002 | 0.0000 |
| −0.02 | −0.0104 | −0.0001 | 0.0000 |
| 0.00 | 0.0000 | 0.0000 | 0.0000 |
| 0.02 | −0.0104 | −0.0001 | 0.0000 |
| 0.04 | −0.0401 | −0.0002 | 0.0000 |
| 0.06 | −0.0867 | −0.0002 | 0.0000 |
| 0.08 | −0.1483 | −0.0003 | 0.0000 |
| 0.10 | −0.2220 | −0.0004 | 0.0000 |
| 0.12 | −0.3031 | −0.0004 | 0.0000 |
| 0.14 | −0.3863 | −0.0005 | 0.0000 |
| 0.16 | −0.4661 | −0.0005 | 0.0000 |
| 0.18 | −0.5389 | −0.0006 | 0.0000 |
| 0.20 | −0.6025 | −0.0005 | 0.0000 |
| 0.22 | −0.6559 | −0.0005 | 0.0000 |
| 0.24 | −0.6990 | −0.0005 | 0.0000 |

Its rise is its mean move away from the gap at ±0.04 Å⁻¹, and a parabola has m/mₑ = 3.81 eV Å² × k² over that rise. These masses are the fitted series' at this one point, and the next section's average over all the warm carriers.

| Along | Rise (meV) | Mass (mₑ) |
| --- | --- | --- |
| [−1 0 0] | 40.10 | 0.15 |
| [0 0 1] | 0.20 | flat |
| (0.00, 0.98, 0.22) | 0.00 | flat |

The band at the electrons' edge, in eV from that edge, through k = (0, 0.5, 0.5):

| Distance (Å⁻¹) | Along [−1 0 0] | Along [0 0 −1] | Along (0.00, 0.96, 0.29) |
| --- | --- | --- | --- |
| −0.24 | 0.5341 | 0.0187 | 0.0059 |
| −0.22 | 0.4772 | 0.0196 | 0.0061 |
| −0.20 | 0.4187 | 0.0184 | 0.0060 |
| −0.18 | 0.3596 | 0.0154 | 0.0056 |
| −0.16 | 0.3008 | 0.0116 | 0.0050 |
| −0.14 | 0.2434 | 0.0081 | 0.0042 |
| −0.12 | 0.1886 | 0.0052 | 0.0033 |
| −0.10 | 0.1377 | 0.0031 | 0.0024 |
| −0.08 | 0.0922 | 0.0016 | 0.0016 |
| −0.06 | 0.0539 | 0.0008 | 0.0009 |
| −0.04 | 0.0247 | 0.0003 | 0.0004 |
| −0.02 | 0.0063 | 0.0000 | 0.0001 |
| 0.00 | 0.0000 | 0.0000 | 0.0000 |
| 0.02 | 0.0063 | 0.0000 | 0.0001 |
| 0.04 | 0.0247 | 0.0003 | 0.0004 |
| 0.06 | 0.0539 | 0.0008 | 0.0009 |
| 0.08 | 0.0922 | 0.0016 | 0.0016 |
| 0.10 | 0.1377 | 0.0031 | 0.0024 |
| 0.12 | 0.1886 | 0.0052 | 0.0033 |
| 0.14 | 0.2434 | 0.0081 | 0.0042 |
| 0.16 | 0.3008 | 0.0116 | 0.0050 |
| 0.18 | 0.3596 | 0.0154 | 0.0056 |
| 0.20 | 0.4187 | 0.0184 | 0.0060 |
| 0.22 | 0.4772 | 0.0196 | 0.0061 |
| 0.24 | 0.5341 | 0.0187 | 0.0059 |

Its rises and masses are found in the same way.

| Along | Rise (meV) | Mass (mₑ) |
| --- | --- | --- |
| [−1 0 0] | 24.70 | 0.25 |
| [0 0 −1] | 0.30 | 20 |
| (0.00, 0.96, 0.29) | 0.40 | 15 |

### Effective masses

The mass that counts for conduction averages over every valley and band that the carriers occupy. With one time τ between collisions, σ = ne²τ/m, so the calculated σ/τ and n give the tensor 1/m without any knowledge of τ.

For holes at 300 K, BoltzTraP2 returned these densities and conductivities, with σ/τ in 10¹⁶ S/(m s):

| Fermi level into the band (eV) | Holes per cm³ | xx | xy | xz | yy | yz | zz |
| --- | --- | --- | --- | --- | --- | --- | --- |
| −0.230 | 1.24×10¹⁶ | 0.2239 | −0.0001 | 0.0001 | 0.0000 | 0.0000 | 0.0000 |
| −0.210 | 2.69×10¹⁶ | 0.4854 | −0.0002 | 0.0001 | 0.0000 | 0.0000 | 0.0000 |
| −0.190 | 5.82×10¹⁶ | 1.0519 | −0.0005 | 0.0003 | 0.0000 | 0.0000 | 0.0000 |
| −0.170 | 1.26×10¹⁷ | 2.2790 | −0.0010 | 0.0006 | 0.0000 | 0.0000 | 0.0001 |
| −0.150 | 2.73×10¹⁷ | 4.9348 | −0.0022 | 0.0013 | 0.0000 | 0.0000 | 0.0002 |
| −0.130 | 5.91×10¹⁷ | 10.6724 | −0.0048 | 0.0028 | 0.0001 | −0.0001 | 0.0005 |
| −0.110 | 1.27×10¹⁸ | 23.0200 | −0.0103 | 0.0060 | 0.0002 | −0.0002 | 0.0010 |
| −0.090 | 2.73×10¹⁸ | 49.3738 | −0.0221 | 0.0128 | 0.0004 | −0.0004 | 0.0022 |
| −0.070 | 5.80×10¹⁸ | 104.6570 | −0.0468 | 0.0271 | 0.0009 | −0.0009 | 0.0047 |
| −0.050 | 1.20×10¹⁹ | 216.6400 | −0.0968 | 0.0560 | 0.0019 | −0.0020 | 0.0099 |
| −0.030 | 2.39×10¹⁹ | 429.0690 | −0.1917 | 0.1110 | 0.0036 | −0.0040 | 0.0203 |
| −0.010 | 4.42×10¹⁹ | 790.8850 | −0.3533 | 0.2046 | 0.0066 | −0.0078 | 0.0393 |
| +0.010 | 7.47×10¹⁹ | 1325.4700 | −0.5920 | 0.3430 | 0.0107 | −0.0144 | 0.0710 |

Between those rows, the 1.0×10¹⁷ holes per cm³ of a net doping of 10¹⁷ have this σ/τ, in the same unit:

```
    1.8075    -0.0008     0.0005
   -0.0008     0.0000     0.0000
    0.0005     0.0000     0.0001
```

Dividing by ne²/mₑ = 0.2818, also in that unit, gives 1/m in 1/mₑ:

```
    6.414    -0.003     0.002
   -0.003     0.000     0.000
    0.002     0.000     0.000
```

Its principal masses are 0.16 along [1 0 0], over 30 along [0 0 1] and over 30 along (0.00, 0.98, 0.22). The conductivity mass of grains side by side is their harmonic mean, 0.468 mₑ. The Fermi level lies 0.176 eV from the edge, inside the gap, where one parabolic band of free electrons would hold 2.77×10¹⁶ per cm³. The density-of-states mass is therefore (1.00×10¹⁷/2.77×10¹⁶)^(2/3) = 2.35 mₑ.

With four different tenths of the k-points left out of the fit, though never the two at the edges, the conductivity mass is 0.4675, 0.4675, 0.4677 and 0.4677. Its largest change, 2.0×10⁻⁴ mₑ, is taken as the error from the sampling.

For electrons at 300 K, BoltzTraP2 returned these densities and conductivities, with σ/τ in 10¹⁶ S/(m s):

| Fermi level into the band (eV) | Electrons per cm³ | xx | xy | xz | yy | yz | zz |
| --- | --- | --- | --- | --- | --- | --- | --- |
| −0.232 | 1.02×10¹⁶ | 0.1099 | 0.0000 | 0.0000 | 0.0006 | −0.0005 | 0.0020 |
| −0.212 | 2.21×10¹⁶ | 0.2382 | −0.0001 | 0.0001 | 0.0012 | −0.0010 | 0.0043 |
| −0.192 | 4.78×10¹⁶ | 0.5163 | −0.0002 | 0.0001 | 0.0027 | −0.0023 | 0.0094 |
| −0.172 | 1.04×10¹⁷ | 1.1188 | −0.0005 | 0.0003 | 0.0058 | −0.0049 | 0.0203 |
| −0.152 | 2.25×10¹⁷ | 2.4232 | −0.0011 | 0.0006 | 0.0125 | −0.0107 | 0.0440 |
| −0.132 | 4.86×10¹⁷ | 5.2441 | −0.0023 | 0.0013 | 0.0271 | −0.0231 | 0.0951 |
| −0.112 | 1.05×10¹⁸ | 11.3274 | −0.0050 | 0.0029 | 0.0584 | −0.0498 | 0.2050 |
| −0.092 | 2.26×10¹⁸ | 24.3688 | −0.0109 | 0.0062 | 0.1250 | −0.1068 | 0.4395 |
| −0.072 | 4.82×10¹⁸ | 51.9804 | −0.0232 | 0.0131 | 0.2643 | −0.2265 | 0.9307 |
| −0.052 | 1.01×10¹⁹ | 108.9630 | −0.0485 | 0.0275 | 0.5440 | −0.4689 | 1.9213 |
| −0.032 | 2.06×10¹⁹ | 220.8760 | −0.0984 | 0.0554 | 1.0625 | −0.9259 | 3.7763 |
| −0.012 | 3.96×10¹⁹ | 422.5280 | −0.1884 | 0.1053 | 1.8957 | −1.6824 | 6.8173 |
| +0.008 | 7.03×10¹⁹ | 743.0020 | −0.3317 | 0.1842 | 2.9650 | −2.6989 | 10.8835 |

Between those rows, the 1.0×10¹⁷ electrons per cm³ of a net doping of 10¹⁷ have this σ/τ, in the same unit:

```
    1.0792    -0.0005     0.0003
   -0.0005     0.0056    -0.0048
    0.0003    -0.0048     0.0196
```

Dividing by ne²/mₑ = 0.2818, also in that unit, gives 1/m in 1/mₑ:

```
    3.830    -0.002     0.001
   -0.002     0.020    -0.017
    0.001    -0.017     0.069
```

Its principal masses are 0.26 along [1 0 0], 13 along [0 0 1] and over 30 along (0.00, 0.96, 0.29). The conductivity mass of grains side by side is their harmonic mean, 0.766 mₑ. The Fermi level lies 0.173 eV from the edge, inside the gap, where one parabolic band of free electrons would hold 3.13×10¹⁶ per cm³. The density-of-states mass is therefore (1.00×10¹⁷/3.13×10¹⁶)^(2/3) = 2.17 mₑ.

With four different tenths of the k-points left out of the fit, though never the two at the edges, the conductivity mass is 0.7655, 0.7656, 0.7655 and 0.7655. Its largest change, 1.1×10⁻⁴ mₑ, is taken as the error from the sampling. BoltzTraP2's four fits and sums, for both carriers, took 52 s on 4 CPUs (AMD EPYC).

Hotter carriers reach further from the edge, where a band is no longer a parabola and other valleys begin:

| Carriers | T (K) | Lightest | Middle | Heaviest | Conductivity mass | Density-of-states mass |
| --- | --- | --- | --- | --- | --- | --- |
| holes | 300 | 0.156 | over 30 | over 30 | 0.468 | 2.35 |
| holes | 600 | 0.164 | over 30 | over 30 | 0.492 | 1.70 |
| holes | 900 | 0.172 | over 30 | over 30 | 0.517 | 1.40 |
| electrons | 300 | 0.261 | 13.4 | over 30 | 0.766 | 2.17 |
| electrons | 600 | 0.281 | 24.5 | over 30 | 0.831 | 1.83 |
| electrons | 900 | 0.298 | over 30 | over 30 | 0.887 | 1.68 |

### The undoped crystal

A band holds carriers as N = 2(m kT/2πħ²)^(3/2) levels at its edge would, with m the density-of-states mass above. Heat then excites nᵢ = √(N_c N_v) exp(−E_g/2kT) of each kind. The gap is 0.669 + 0.763 = 1.432 eV, with the correction from the dielectric-dependent hybrid of r²SCAN, and is kept at its value for atoms at rest. Hybrids differ in how much exact exchange they mix in, and so in the gap. In the calculation of this polymorph's optics, HSE06 widens it by 1.052 − 0.642 = 0.410 eV. That would multiply nᵢ at 300 K by exp((0.763 − 0.410) eV/2kT), which is about 920, and shows how uncertain nᵢ is.

| T (K) | N_c (per cm³) | N_v (per cm³) | E_g/2kT | nᵢ (per cm³) | Fermi level above the valence top (eV) |
| --- | --- | --- | --- | --- | --- |
| 300 | 8.01×10¹⁹ | 9.05×10¹⁹ | 27.69 | 7.99×10⁷ | 0.718 |
| 600 | 1.75×10²⁰ | 1.57×10²⁰ | 13.85 | 1.61×10¹⁴ | 0.713 |
| 900 | 2.84×10²⁰ | 2.17×10²⁰ | 9.23 | 2.43×10¹⁶ | 0.705 |

### Limits

A mass's error bar is its largest change when a tenth of the k-points is left out of the fit. That covers the sampling alone, and not the functional or the model. Along [0 0 1] and (0.00, 0.98, 0.22) the holes' mass is over 3, so their motion that way would be by hopping, and band transport's values along it aren't to be believed. Along [0 0 1] and (0.00, 0.96, 0.29) the electrons' mass is over 3, so their motion that way would be by hopping, and band transport's values along it aren't to be believed. Spin–orbit coupling is left out of S4, though heavy elements make up much of a band edge in the run that relaxed the cell, so that side's mass is uncertain. No Boltzmann mobility is given. It would need the static permittivity and the elastic constants of this cell from DFT. Whether the crystal can be doped is a question for its defects.

## Thermoelectric transport in Zr2Si3Se9O (S4)

The bands are VASP's, in r²SCAN, with a Hubbard U where the polymorph has one.

The values are those of state S4, which stands for the polymorph. The bands, and any rates of scattering, are those of the calculation of the carriers.

### From the bands alone

The Seebeck coefficient S is the mean entropy that a carrier takes with it, over its charge. It depends on how the time between collisions changes with energy, and not on its size, so with few carriers, all of one kind, the bands nearly settle it. Rigid bands are filled to each doping. Two simple models show how much it hangs on the scattering: one time for all carriers, and a rate in proportion to the density of states, as sound waves give. σ/τ is the conductivity for each second of that one time. A mean S is tr(σS)/tr σ, in which each direction counts by its conductivity, so off-diagonal terms can put it outside the three entries shown. The second model's rate can turn the sign of S, which is that model's doing and no prediction. Where heat excites about as many carriers as the doping gives, electrons and holes cancel in S, which then hangs on the gap and on the ratio of their times.

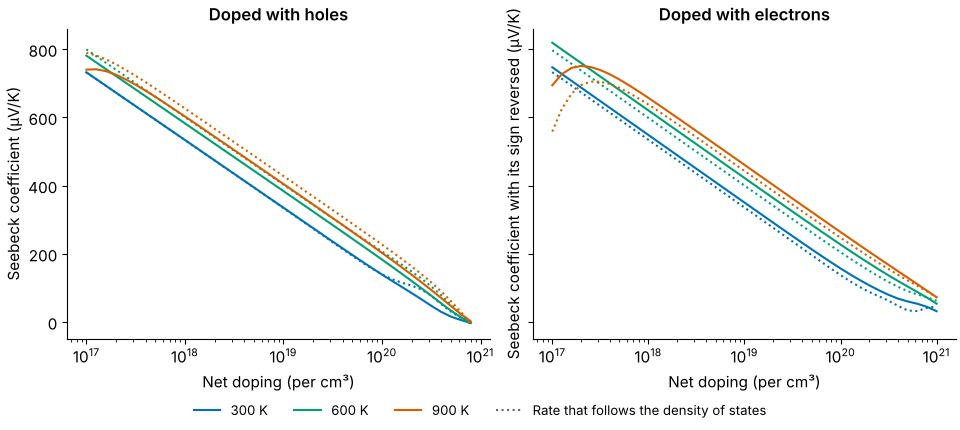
The Seebeck coefficient of Zr2Si3Se9O (S4) from its bands alone, for grains side by side. Solid lines give every carrier the same time between collisions, and dotted ones a rate of scattering in proportion to the density of states.

With holes, BoltzTraP2's sums give the following, with S in μV/K:

| T (K) | Net doping per cm³ | Fermi level into the band (eV) | S xx | S yy | S zz | Mean S | Mean S in the second model | σ/τ (S/(m s)) |
| --- | --- | --- | --- | --- | --- | --- | --- | --- |
| 300 | 10¹⁷ | −0.176 | +733 | +696 | +763 | +733 | +732 | 6.03×10¹⁵ |
| 300 | 3×10¹⁷ | −0.148 | +638 | +601 | +668 | +638 | +638 | 1.81×10¹⁶ |
| 300 | 10¹⁸ | −0.116 | +534 | +498 | +564 | +534 | +534 | 6.02×10¹⁶ |
| 300 | 3×10¹⁸ | −0.088 | +439 | +403 | +469 | +439 | +439 | 1.81×10¹⁷ |
| 300 | 10¹⁹ | −0.055 | +336 | +300 | +365 | +336 | +335 | 6.01×10¹⁷ |
| 300 | 3×10¹⁹ | −0.023 | +241 | +206 | +266 | +241 | +239 | 1.79×10¹⁸ |
| 300 | 10²⁰ | +0.023 | +140 | +106 | +142 | +140 | +140 | 5.88×10¹⁸ |
| 300 | 3×10²⁰ | +0.104 | +52 | −5 | −17 | +52 | +82 | 1.67×10¹⁹ |
| 600 | 10¹⁷ | −0.380 | +781 | +745 | +770 | +781 | +800 | 5.73×10¹⁵ |
| 600 | 3×10¹⁷ | −0.324 | +687 | +652 | +676 | +687 | +705 | 1.72×10¹⁶ |
| 600 | 10¹⁸ | −0.261 | +583 | +549 | +572 | +583 | +601 | 5.73×10¹⁶ |
| 600 | 3×10¹⁸ | −0.204 | +488 | +454 | +477 | +488 | +507 | 1.72×10¹⁷ |
| 600 | 10¹⁹ | −0.140 | +384 | +350 | +372 | +384 | +403 | 5.72×10¹⁷ |
| 600 | 3×10¹⁹ | −0.080 | +289 | +256 | +275 | +289 | +309 | 1.71×10¹⁸ |
| 600 | 10²⁰ | −0.003 | +183 | +153 | +163 | +183 | +207 | 5.61×10¹⁸ |
| 600 | 3×10²⁰ | +0.106 | +82 | +90 | +84 | +82 | +110 | 1.60×10¹⁹ |
| 900 | 10¹⁷ | −0.591 | +741 | −848 | −512 | +740 | +789 | 5.94×10¹⁵ |
| 900 | 3×10¹⁷ | −0.510 | +700 | −179 | +414 | +700 | +726 | 1.65×10¹⁶ |
| 900 | 10¹⁸ | −0.417 | +603 | +609 | +801 | +603 | +627 | 5.46×10¹⁶ |
| 900 | 3×10¹⁸ | −0.331 | +509 | +680 | +765 | +509 | +532 | 1.64×10¹⁷ |
| 900 | 10¹⁹ | −0.236 | +405 | +601 | +671 | +405 | +428 | 5.44×10¹⁷ |
| 900 | 3×10¹⁹ | −0.147 | +310 | +519 | +586 | +310 | +333 | 1.63×10¹⁸ |
| 900 | 10²⁰ | −0.038 | +203 | +458 | +520 | +203 | +227 | 5.33×10¹⁸ |
| 900 | 3×10²⁰ | +0.101 | +99 | +497 | +548 | +99 | +122 | 1.51×10¹⁹ |

With four different tenths of the k-points left out of the fit, the mean S at 300 K and 10¹⁹ holes per cm³ is +335.5, +335.5, +335.5 and +335.5.

With electrons, BoltzTraP2's sums give the following, with S in μV/K:

| T (K) | Net doping per cm³ | Fermi level into the band (eV) | S xx | S yy | S zz | Mean S | Mean S in the second model | σ/τ (S/(m s)) |
| --- | --- | --- | --- | --- | --- | --- | --- | --- |
| 300 | 10¹⁷ | −0.173 | −749 | −681 | −691 | −747 | −733 | 3.68×10¹⁵ |
| 300 | 3×10¹⁷ | −0.144 | −654 | −587 | −597 | −653 | −638 | 1.10×10¹⁶ |
| 300 | 10¹⁸ | −0.113 | −550 | −483 | −493 | −549 | −535 | 3.68×10¹⁶ |
| 300 | 3×10¹⁸ | −0.084 | −456 | −388 | −398 | −454 | −440 | 1.10×10¹⁷ |
| 300 | 10¹⁹ | −0.052 | −352 | −284 | −294 | −351 | −336 | 3.67×10¹⁷ |
| 300 | 3×10¹⁹ | −0.021 | −258 | −188 | −198 | −257 | −241 | 1.09×10¹⁸ |
| 300 | 10²⁰ | +0.022 | −158 | −85 | −95 | −157 | −138 | 3.55×10¹⁸ |
| 300 | 3×10²⁰ | +0.086 | −83 | −32 | −7 | −83 | −66 | 9.93×10¹⁸ |
| 300 | 10²¹ | +0.232 | −32 | +26 | +24 | −32 | −46 | 3.02×10¹⁹ |
| 600 | 10¹⁷ | −0.386 | −820 | −748 | −743 | −819 | −797 | 3.39×10¹⁵ |
| 600 | 3×10¹⁷ | −0.329 | −726 | −653 | −648 | −725 | −702 | 1.02×10¹⁶ |
| 600 | 10¹⁸ | −0.267 | −622 | −550 | −545 | −621 | −599 | 3.39×10¹⁶ |
| 600 | 3×10¹⁸ | −0.210 | −527 | −455 | −450 | −526 | −504 | 1.02×10¹⁷ |
| 600 | 10¹⁹ | −0.147 | −424 | −351 | −346 | −423 | −401 | 3.39×10¹⁷ |
| 600 | 3×10¹⁹ | −0.087 | −330 | −258 | −251 | −329 | −306 | 1.01×10¹⁸ |
| 600 | 10²⁰ | −0.015 | −228 | −158 | −146 | −227 | −205 | 3.32×10¹⁸ |
| 600 | 3×10²⁰ | +0.070 | −141 | −82 | −54 | −141 | −121 | 9.58×10¹⁸ |
| 600 | 10²¹ | +0.233 | −54 | +8 | +24 | −54 | −63 | 2.87×10¹⁹ |
| 900 | 10¹⁷ | −0.612 | −694 | −785 | −770 | −695 | −559 | 3.66×10¹⁵ |
| 900 | 3×10¹⁷ | −0.531 | −742 | −695 | −681 | −742 | −706 | 9.70×10¹⁵ |
| 900 | 10¹⁸ | −0.438 | −658 | −592 | −578 | −658 | −638 | 3.18×10¹⁶ |
| 900 | 3×10¹⁸ | −0.353 | −565 | −498 | −483 | −565 | −547 | 9.53×10¹⁶ |
| 900 | 10¹⁹ | −0.258 | −462 | −394 | −379 | −461 | −443 | 3.17×10¹⁷ |
| 900 | 3×10¹⁹ | −0.171 | −368 | −300 | −284 | −367 | −349 | 9.49×10¹⁷ |
| 900 | 10²⁰ | −0.069 | −265 | −199 | −180 | −264 | −247 | 3.13×10¹⁸ |
| 900 | 3×10²⁰ | +0.041 | −173 | −112 | −86 | −172 | −159 | 9.08×10¹⁸ |
| 900 | 10²¹ | +0.226 | −73 | −27 | 0 | −73 | −72 | 2.67×10¹⁹ |

With four different tenths of the k-points left out of the fit, the mean S at 300 K and 10¹⁹ electrons per cm³ is −350.6, −350.7, −350.7 and −350.7.

### Limits

The error bar on a Seebeck coefficient from the bands alone is its largest change when a tenth of the k-points is left out of the fit. That covers the sampling alone, and not the functional or the model. Along [0 0 1] and (0.00, 0.98, 0.22) the holes' mass is over 3, so their motion that way would be by hopping, and band transport's values along it aren't to be believed. Along [0 0 1] and (0.00, 0.96, 0.29) the electrons' mass is over 3, so their motion that way would be by hopping, and band transport's values along it aren't to be believed. Spin–orbit coupling is left out of S4, though heavy elements make up much of a band edge in the run that relaxed the cell, so that side's mass is uncertain. No power factor is given. It would need the static permittivity and the elastic constants of this cell from DFT. The bands are taken as rigid, and as they are at 0 K. Whether the crystal can be doped so far, or survives these temperatures, isn't decided here.
